# Simulated properties of BaZn3Au5, polymorph S528

BaZn3Au5 is treated as an alloy, with no charges. A structure search gave the polymorphs and their orderings their names. “The learned potential” is the interatomic potential of that search. These logs supplement a report on the compound, whose other calculations supply the inputs that aren't derived here.

S528, an ordered state, as relaxed in r²SCAN+rVV10 with no U, in fractional coordinates:
Pbcm; a 8.602, b 9.131, c 8.933, α 90.0, β 90.0, γ 90.0
Ba 4d 0.512 0.513 0.750
Zn 4d 0.964 0.547 0.750
Zn 4c 0.344 0.750 0.500
Zn 4c 0.024 0.250 0.500
Au 4d 0.823 0.276 0.750
Au 8e 0.172 0.519 0.512
Au 4d 0.834 0.814 0.750
Au 4c 0.639 0.750 0.500
Ba has 20 neighbours at 3.30–4.57 Å (uncounted ones from 3.90); Zn has 9 or 11 neighbours at 2.54–3.90 Å (uncounted ones from 3.16); Au has 10 to 13 neighbours at 2.54–3.91 Å (uncounted ones from 3.84).

A calculation below may use another cell or other axes, or relax the structure again.

## Thermal expansion and heat capacity of polymorph S528

The phonons here are calculated in the learned interatomic potential that was used for the structure search.

A harmonic crystal doesn't expand. A real one does because its frequencies change with strain, so that straining it can lower the phonons' free energy at the cost of some elastic energy. Two routes are taken. The first expands to first order about the static structure, which gives every direction. The second finds the least of the free energy over several volumes, which also gives the bulk modulus against temperature, but it keeps the static shape of the cell at each volume. Neither includes the change of frequency that the phonons' own amplitudes bring.

### Polymorph S528

The structure (Pbcm, 36 atoms) was taken from DFT and relaxed again in the learned potential, since phonons need a structure at rest in the forces that are used. Its volume went from 19.492 to 19.281 Å³ per atom, a change of −1.1%, and the furthest that an atom moved within the cell was 0.071 Å. The conventional cell is then a = 8.558, b = 9.092 and c = 8.920 Å, with α = 90.0°, β = 90.0° and γ = 90.0°.

The force constants come from moving each of the 36 atoms of the primitive cell by ±0.02 Å along three axes, in a supercell of 2088 atoms whose shortest repeat is 36.5 Å. On a mesh of 8×8×8 wave vectors, which avoids Γ, the frequencies reach 6.33 THz and average 3.03 THz. The lowest is 0.16 THz, so none is imaginary.

The mesh's modes are spread as follows, per atom of the crystal. Each mode is divided among the elements by their shares of its kinetic energy.

| Frequency (THz) | All | Zn | Ba | Au |
| --- | --- | --- | --- | --- |
| 0.00 to 0.21 | 0.0009 | 0.0001 | 0.0001 | 0.0006 |
| 0.21 to 0.42 | 0.0039 | 0.0006 | 0.0004 | 0.0030 |
| 0.42 to 0.63 | 0.0138 | 0.0020 | 0.0011 | 0.0107 |
| 0.63 to 0.84 | 0.0344 | 0.0048 | 0.0019 | 0.0277 |
| 0.84 to 1.05 | 0.0607 | 0.0079 | 0.0031 | 0.0497 |
| 1.05 to 1.27 | 0.1403 | 0.0185 | 0.0053 | 0.1165 |
| 1.27 to 1.48 | 0.1663 | 0.0170 | 0.0080 | 0.1413 |
| 1.48 to 1.69 | 0.1800 | 0.0163 | 0.0094 | 0.1543 |
| 1.69 to 1.90 | 0.1998 | 0.0183 | 0.0078 | 0.1737 |
| 1.90 to 2.11 | 0.2069 | 0.0209 | 0.0088 | 0.1772 |
| 2.11 to 2.32 | 0.1886 | 0.0201 | 0.0156 | 0.1530 |
| 2.32 to 2.53 | 0.1735 | 0.0171 | 0.0419 | 0.1145 |
| 2.53 to 2.74 | 0.1453 | 0.0133 | 0.0659 | 0.0661 |
| 2.74 to 2.95 | 0.1453 | 0.0131 | 0.0626 | 0.0697 |
| 2.95 to 3.16 | 0.1762 | 0.0182 | 0.0658 | 0.0923 |
| 3.16 to 3.38 | 0.0947 | 0.0168 | 0.0130 | 0.0650 |
| 3.38 to 3.59 | 0.0638 | 0.0187 | 0.0026 | 0.0425 |
| 3.59 to 3.80 | 0.0758 | 0.0475 | 0.0028 | 0.0256 |
| 3.80 to 4.01 | 0.0609 | 0.0427 | 0.0016 | 0.0166 |
| 4.01 to 4.22 | 0.1832 | 0.1413 | 0.0081 | 0.0338 |
| 4.22 to 4.43 | 0.0234 | 0.0172 | 0.0031 | 0.0032 |
| 4.43 to 4.64 | 0.0764 | 0.0643 | 0.0002 | 0.0119 |
| 4.64 to 4.85 | 0.1237 | 0.0967 | 0.0004 | 0.0266 |
| 4.85 to 5.06 | 0.0951 | 0.0770 | 0.0009 | 0.0171 |
| 5.06 to 5.27 | 0.1419 | 0.1109 | 0.0022 | 0.0288 |
| 5.27 to 5.48 | 0.0187 | 0.0150 | 0.0001 | 0.0035 |
| 5.48 to 5.70 | 0.0833 | 0.0634 | 0.0000 | 0.0199 |
| 5.70 to 5.91 | 0.0122 | 0.0084 | 0.0000 | 0.0038 |
| 6.12 to 6.33 | 0.1111 | 0.0922 | 0.0005 | 0.0184 |

#### Heat capacity and entropy

With x = hν/kT, a mode adds k·x²eˣ/(eˣ − 1)² to the heat capacity, k[x/(eˣ − 1) − ln(1 − e⁻ˣ)] to the entropy, and hν/2 + kT ln(1 − e⁻ˣ) to the free energy. These are averaged over the mesh, and given per atom. The mean square frequency is 11.34 THz², which corresponds to a Debye temperature of (h/k)·√(5⟨ν²⟩/3) = 209 K.

| T (K) | Free energy (meV) | Energy (meV) | Entropy (k) | Cv (k) | Cv (J/(g K)) |
| --- | --- | --- | --- | --- | --- |
| 0 | 18.81 | 18.81 | 0.0000 | 0.0000 | 0.0000 |
| 30 | 18.47 | 19.63 | 0.4502 | 0.9141 | 0.0519 |
| 40 | 17.94 | 20.60 | 0.7698 | 1.3147 | 0.0746 |
| 50 | 17.14 | 21.88 | 1.0995 | 1.6400 | 0.0931 |
| 75 | 13.91 | 26.05 | 1.8777 | 2.1794 | 0.1237 |
| 100 | 9.13 | 31.09 | 2.5488 | 2.4710 | 0.1403 |
| 125 | 3.01 | 36.61 | 3.1196 | 2.6367 | 0.1497 |
| 150 | −4.26 | 42.41 | 3.6099 | 2.7373 | 0.1554 |
| 200 | −21.62 | 54.46 | 4.4143 | 2.8458 | 0.1615 |
| 250 | −42.06 | 66.85 | 5.0557 | 2.8993 | 0.1646 |
| 300 | −65.02 | 79.42 | 5.5872 | 2.9293 | 0.1663 |
| 350 | −90.10 | 92.08 | 6.0402 | 2.9477 | 0.1673 |
| 400 | −116.99 | 104.81 | 6.4347 | 2.9598 | 0.1680 |
| 450 | −145.48 | 117.58 | 6.7838 | 2.9681 | 0.1685 |
| 500 | −175.40 | 130.38 | 7.0969 | 2.9741 | 0.1688 |
| 600 | −238.96 | 156.05 | 7.6399 | 2.9820 | 0.1693 |
| 700 | −306.83 | 181.77 | 8.0999 | 2.9867 | 0.1695 |
| 800 | −378.39 | 207.52 | 8.4990 | 2.9898 | 0.1697 |
| 900 | −453.17 | 233.29 | 8.8512 | 2.9920 | 0.1698 |
| 1000 | −530.83 | 259.08 | 9.1666 | 2.9935 | 0.1699 |

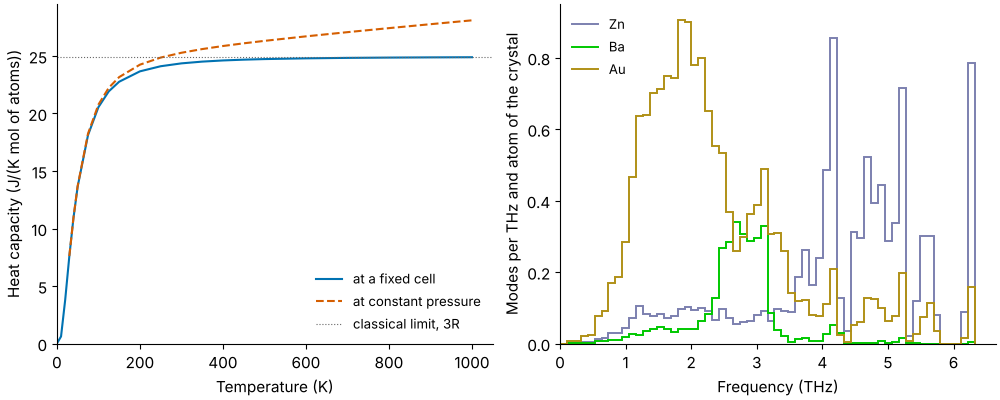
The lattice's heat capacity in S528 (left), and the density of the phonons from which it comes, divided among the elements by their shares of each mode's kinetic energy (right).

#### Stiffness

The cell was strained by ±0.6% in each of the six Voigt directions, with shears as engineering strains, and its atoms were relaxed each time. x, y and z are the Cartesian axes in which the conventional cell's unit vectors are a = (1.000, 0.000, 0.000), b = (0.000, 1.000, 0.000), c = (0.000, 0.000, 1.000). Stresses are in GPa, and positive in tension.

| Strain | xx | yy | zz | yz | xz | xy | Energy (meV/atom) | Largest shift (Å) |
| --- | --- | --- | --- | --- | --- | --- | --- | --- |
| +xx | 0.798 | 0.486 | 0.490 | 0.000 | 0.000 | 0.000 | 0.292 | 0.008 |
| −xx | −0.832 | −0.509 | −0.513 | 0.000 | 0.000 | 0.000 | 0.300 | 0.008 |
| +yy | 0.484 | 0.739 | 0.397 | 0.000 | 0.000 | 0.000 | 0.272 | 0.013 |
| −yy | −0.511 | −0.778 | −0.412 | 0.000 | 0.000 | 0.000 | 0.280 | 0.012 |
| +zz | 0.490 | 0.395 | 0.809 | 0.000 | 0.000 | 0.000 | 0.296 | 0.008 |
| −zz | −0.513 | −0.416 | −0.849 | 0.000 | 0.000 | 0.000 | 0.306 | 0.007 |
| +yz | 0.001 | −0.002 | −0.007 | 0.120 | 0.000 | 0.000 | 0.045 | 0.007 |
| −yz | 0.001 | −0.002 | −0.007 | −0.120 | 0.000 | 0.000 | 0.045 | 0.007 |
| +xz | −0.002 | −0.001 | −0.005 | 0.000 | 0.185 | 0.000 | 0.069 | 0.005 |
| −xz | −0.002 | −0.001 | −0.004 | 0.000 | −0.185 | 0.000 | 0.069 | 0.005 |
| +xy | −0.003 | −0.005 | −0.001 | 0.000 | 0.000 | 0.194 | 0.072 | 0.005 |
| −xy | −0.003 | −0.005 | −0.001 | 0.000 | 0.000 | −0.194 | 0.072 | 0.005 |

Each column of the stiffness is the difference between two such stresses over 0.012. So C₁₁ = (0.798 − (−0.832))/0.012 = 135.8 GPa. Making the matrix symmetric and giving it the relaxed structure's symmetry changes no entry by more than 0.1 GPa.

| C (GPa) | xx | yy | zz | yz | xz | xy |
| --- | --- | --- | --- | --- | --- | --- |
| xx | 135.8 | 82.9 | 83.6 | 0.0 | 0.0 | 0.0 |
| yy | 82.9 | 126.4 | 67.5 | 0.0 | 0.0 | 0.0 |
| zz | 83.6 | 67.5 | 138.1 | 0.0 | 0.0 | 0.0 |
| yz | 0.0 | 0.0 | 0.0 | 19.9 | 0.0 | 0.0 |
| xz | 0.0 | 0.0 | 0.0 | 0.0 | 30.9 | 0.0 |
| xy | 0.0 | 0.0 | 0.0 | 0.0 | 0.0 | 32.3 |

Its least eigenvalue is 19.9 GPa, so it resists every strain. Its inverse is the compliance S, and one over the sum of S's upper left nine entries is the static bulk modulus under even pressure, 95.7 GPa.

#### Grüneisen parameters

The force constants were calculated again in each of the twelve strained cells. A mode with eigenvector e and angular frequency ω then has γᵢ = −⟨e|∂D/∂εᵢ|e⟩/(2ω²) = −∂ln ω/∂εᵢ, where D is the dynamical matrix, and its volume parameter is the mean of γ along x, y and z. The optical modes at Γ are these. Each tensor is given the relaxed structure's symmetry, since a supercell can have less. Modes within 0.005 THz share their mean.

| Mode | THz | Mostly | γ xx | γ yy | γ zz | γ volume |
| --- | --- | --- | --- | --- | --- | --- |
| 4 | 0.90 | Au 85% | −0.40 | −2.25 | 10.64 | 2.66 |
| 5 | 0.99 | Au 81% | −1.21 | 5.00 | 5.97 | 3.25 |
| 6 | 1.02 | Au 85% | −0.07 | −0.01 | 7.05 | 2.32 |
| 7 | 1.13 | Au 75% | 1.37 | 7.56 | 2.28 | 3.74 |
| 8 | 1.16 | Au 83% | 2.11 | 1.34 | 1.65 | 1.70 |
| 9 | 1.18 | Au 87% | −0.68 | 2.52 | 6.76 | 2.87 |
| 10 | 1.20 | Au 80% | 0.38 | 1.83 | 1.12 | 1.11 |
| 11 | 1.29 | Au 88% | 3.32 | 1.28 | 3.67 | 2.76 |
| 12 | 1.38 | Au 88% | 3.20 | 4.54 | 0.53 | 2.76 |
| 13 | 1.42 | Au 89% | 0.32 | 3.17 | 3.33 | 2.27 |
| 14 | 1.46 | Au 97% | 1.35 | 4.03 | −0.83 | 1.52 |
| 15 | 1.47 | Au 90% | 2.45 | 1.08 | 4.18 | 2.57 |
| 16 | 1.51 | Au 98% | 2.17 | 2.13 | 2.36 | 2.22 |
| 17 | 1.54 | Au 90% | 0.98 | 1.30 | 3.43 | 1.91 |
| 18 | 1.58 | Au 77% | 2.90 | 1.50 | 2.53 | 2.31 |
| 19 | 1.60 | Au 82% | 3.26 | 0.16 | 0.97 | 1.46 |
| 20 | 1.61 | Au 78% | 2.53 | 1.15 | −0.08 | 1.20 |
| 21 | 1.69 | Au 89% | 0.95 | 1.64 | 2.65 | 1.75 |
| 22 | 1.72 | Au 96% | 1.12 | 4.82 | 3.72 | 3.22 |
| 23 | 1.73 | Au 92% | 3.31 | 3.57 | −0.01 | 2.29 |
| 24 | 1.74 | Au 73% | 1.16 | 1.47 | 5.40 | 2.68 |
| 25 | 1.76 | Au 98% | 1.63 | 2.71 | 2.31 | 2.21 |
| 26 | 1.81 | Au 75% | 2.37 | 2.97 | 2.35 | 2.56 |
| 27 | 1.84 | Au 84% | 3.36 | 5.22 | 1.41 | 3.33 |
| 28 | 1.87 | Au 99% | 3.06 | 2.47 | 2.94 | 2.82 |
| 29 | 1.88 | Au 88% | 2.47 | 0.78 | 1.33 | 1.53 |
| 30 | 1.91 | Au 79% | 0.93 | 3.17 | 2.00 | 2.03 |
| 31 | 2.00 | Au 89% | 2.69 | 4.33 | 3.07 | 3.36 |
| 32 | 2.01 | Au 86% | 1.06 | 3.92 | 2.47 | 2.48 |
| 33 | 2.01 | Au 86% | 1.06 | 3.92 | 2.47 | 2.48 |
| 34 | 2.04 | Au 86% | 2.28 | 1.57 | 4.54 | 2.80 |
| 35 | 2.05 | Au 85% | 3.22 | 0.79 | 1.11 | 1.71 |
| 36 | 2.06 | Au 81% | 2.04 | 1.57 | 3.48 | 2.37 |
| 37 | 2.13 | Au 83% | 3.51 | 1.42 | 2.07 | 2.33 |
| 38 | 2.17 | Au 78% | 3.77 | 3.45 | −0.42 | 2.27 |
| 39 | 2.20 | Au 78% | 3.34 | 0.50 | 0.50 | 1.45 |
| 40 | 2.21 | Au 79% | 3.87 | 0.68 | 1.72 | 2.09 |
| 41 | 2.29 | Au 79% | 2.70 | 1.31 | 3.75 | 2.59 |
| 42 | 2.29 | Au 86% | 2.70 | 1.31 | 3.75 | 2.59 |
| 43 | 2.33 | Au 100% | 3.58 | 2.00 | 3.75 | 3.11 |
| 44 | 2.36 | Au 93% | 3.03 | 2.21 | 2.99 | 2.74 |
| 45 | 2.38 | Ba 63% | 4.16 | 1.08 | 1.93 | 2.39 |
| 46 | 2.44 | Ba 65% | 2.84 | 2.20 | 2.16 | 2.40 |
| 47 | 2.47 | Au 49% | 2.02 | 1.78 | 3.40 | 2.40 |
| 48 | 2.48 | Au 68% | 2.23 | 1.41 | 3.44 | 2.36 |
| 49 | 2.57 | Au 63% | 2.91 | 2.51 | 2.23 | 2.55 |
| 50 | 2.61 | Ba 95% | 1.92 | 2.33 | 2.31 | 2.18 |
| 51 | 2.61 | Au 93% | 2.92 | 3.16 | 1.83 | 2.64 |
| 52 | 2.66 | Au 79% | 2.49 | 2.76 | 2.87 | 2.71 |
| 53 | 2.68 | Au 45% | 2.07 | 2.52 | 2.73 | 2.44 |
| 54 | 2.71 | Au 48% | 1.98 | 1.97 | 3.31 | 2.42 |
| 55 | 2.73 | Ba 58% | 2.26 | 2.36 | 2.42 | 2.34 |
| 56 | 2.78 | Ba 85% | 2.72 | 1.65 | 2.20 | 2.19 |
| 57 | 2.92 | Au 88% | 2.43 | 3.33 | 2.51 | 2.76 |
| 58 | 2.94 | Au 73% | 2.66 | 2.11 | 3.01 | 2.59 |
| 59 | 2.97 | Ba 52% | 1.81 | 2.92 | 2.74 | 2.49 |
| 60 | 2.99 | Au 47% | 3.00 | 2.33 | 2.67 | 2.67 |
| 61 | 3.01 | Au 65% | 3.16 | 2.39 | 2.58 | 2.71 |
| 62 | 3.01 | Au 84% | 3.49 | 1.21 | 1.37 | 2.03 |
| 63 | 3.02 | Au 85% | 2.23 | 3.39 | 3.11 | 2.91 |
| 64 | 3.11 | Ba 51% | 2.27 | 2.18 | 2.63 | 2.36 |
| 65 | 3.11 | Ba 74% | 1.83 | 1.91 | 2.62 | 2.12 |
| 66 | 3.15 | Au 80% | 2.69 | 2.29 | 2.91 | 2.63 |
| 67 | 3.20 | Au 48% | 2.00 | 2.72 | 2.69 | 2.47 |
| 68 | 3.25 | Au 67% | 2.68 | 2.43 | 3.42 | 2.84 |
| 69 | 3.26 | Au 60% | 2.91 | 2.25 | 2.99 | 2.72 |
| 70 | 3.28 | Au 72% | 3.18 | 1.82 | 4.02 | 3.01 |
| 71 | 3.37 | Au 55% | 2.35 | 1.95 | 3.97 | 2.75 |
| 72 | 3.57 | Zn 58% | 2.15 | 2.39 | 2.86 | 2.47 |
| 73 | 3.64 | Au 74% | 2.38 | 2.55 | 3.51 | 2.81 |
| 74 | 3.72 | Zn 73% | 2.29 | 2.82 | 2.50 | 2.54 |
| 75 | 3.75 | Zn 71% | 2.36 | 3.24 | 2.17 | 2.59 |
| 76 | 3.87 | Zn 89% | 2.81 | 0.68 | 2.93 | 2.14 |
| 77 | 3.91 | Zn 80% | 2.32 | 3.42 | 1.67 | 2.47 |
| 78 | 4.03 | Zn 54% | 2.11 | 3.03 | 2.72 | 2.62 |
| 79 | 4.09 | Zn 88% | 1.78 | 2.99 | 1.96 | 2.25 |
| 80 | 4.10 | Zn 82% | 1.99 | 3.15 | 1.97 | 2.37 |
| 81 | 4.11 | Zn 75% | 2.91 | 1.03 | 3.07 | 2.34 |
| 82 | 4.13 | Zn 80% | 2.13 | 4.33 | 0.41 | 2.29 |
| 83 | 4.20 | Zn 76% | 2.51 | 1.10 | 2.96 | 2.19 |
| 84 | 4.30 | Zn 68% | 2.11 | 1.57 | 2.61 | 2.10 |
| 85 | 4.46 | Zn 88% | 2.82 | 2.57 | 2.34 | 2.58 |
| 86 | 4.59 | Zn 80% | 2.19 | 3.45 | 1.49 | 2.38 |
| 87 | 4.70 | Zn 86% | 1.83 | 3.75 | 1.01 | 2.20 |
| 88 | 4.70 | Zn 93% | 1.83 | 4.07 | 0.52 | 2.14 |
| 89 | 4.75 | Zn 78% | 2.54 | 3.38 | 1.54 | 2.49 |
| 90 | 4.76 | Zn 77% | 1.46 | 1.32 | 4.03 | 2.27 |
| 91 | 4.81 | Zn 85% | 1.28 | 1.35 | 3.74 | 2.12 |
| 92 | 4.83 | Zn 91% | 1.68 | 2.05 | 2.28 | 2.00 |
| 93 | 4.87 | Zn 65% | 2.23 | 2.00 | 3.02 | 2.42 |
| 94 | 4.90 | Zn 88% | 1.75 | 3.20 | 1.33 | 2.10 |
| 95 | 5.10 | Zn 77% | 2.13 | 2.46 | 1.20 | 1.93 |
| 96 | 5.12 | Zn 87% | 1.79 | 2.16 | 1.82 | 1.92 |
| 97 | 5.17 | Au 51% | 2.39 | 2.31 | 2.76 | 2.48 |
| 98 | 5.21 | Zn 78% | 1.97 | 2.47 | 1.84 | 2.09 |
| 99 | 5.24 | Zn 85% | 1.36 | 1.00 | 3.55 | 1.97 |
| 100 | 5.29 | Zn 77% | 1.57 | 1.85 | 2.75 | 2.06 |
| 101 | 5.44 | Zn 76% | 1.71 | 2.56 | 1.53 | 1.93 |
| 102 | 5.56 | Zn 86% | 1.07 | 1.34 | 3.10 | 1.84 |
| 103 | 5.62 | Zn 71% | 1.11 | 1.39 | 3.08 | 1.86 |
| 104 | 5.77 | Zn 68% | 1.10 | 1.22 | 3.31 | 1.88 |
| 105 | 6.22 | Zn 86% | 2.88 | 2.67 | 2.43 | 2.66 |
| 106 | 6.25 | Zn 84% | 2.84 | 2.66 | 2.41 | 2.64 |
| 107 | 6.28 | Zn 82% | 2.86 | 2.59 | 2.45 | 2.63 |
| 108 | 6.29 | Zn 84% | 2.86 | 2.59 | 2.45 | 2.63 |

Over the whole mesh, with the branches numbered by frequency at each wave vector:

| Branch | Range (THz) | Mean γ | Its standard deviation | Heat capacity at 300 K (k) | Mostly |
| --- | --- | --- | --- | --- | --- |
| 1 | 0.16 to 0.97 | 2.23 | 0.50 | 0.999 | Au 79% |
| 2 | 0.19 to 1.01 | 2.25 | 0.46 | 0.999 | Au 80% |
| 3 | 0.40 to 1.02 | 2.22 | 0.53 | 0.998 | Au 82% |
| 4 | 0.81 to 1.07 | 1.94 | 0.43 | 0.998 | Au 82% |
| 5 | 0.92 to 1.21 | 2.00 | 0.47 | 0.997 | Au 83% |
| 6 | 1.05 to 1.26 | 1.97 | 0.43 | 0.997 | Au 82% |
| 7 | 1.10 to 1.26 | 2.22 | 0.49 | 0.997 | Au 82% |
| 8 | 1.13 to 1.31 | 2.27 | 0.51 | 0.997 | Au 83% |
| 9 | 1.18 to 1.31 | 2.28 | 0.42 | 0.997 | Au 84% |
| 10 | 1.20 to 1.37 | 2.33 | 0.35 | 0.997 | Au 85% |
| 11 | 1.22 to 1.40 | 2.19 | 0.27 | 0.996 | Au 85% |
| 12 | 1.27 to 1.41 | 2.02 | 0.25 | 0.996 | Au 86% |
| 13 | 1.29 to 1.44 | 2.10 | 0.28 | 0.996 | Au 86% |
| 14 | 1.31 to 1.46 | 2.01 | 0.31 | 0.996 | Au 85% |
| 15 | 1.33 to 1.54 | 1.98 | 0.27 | 0.996 | Au 85% |
| 16 | 1.35 to 1.56 | 2.02 | 0.21 | 0.995 | Au 83% |
| 17 | 1.46 to 1.60 | 2.28 | 0.34 | 0.995 | Au 85% |
| 18 | 1.48 to 1.61 | 2.32 | 0.29 | 0.995 | Au 84% |
| 19 | 1.53 to 1.64 | 2.23 | 0.23 | 0.995 | Au 85% |
| 20 | 1.56 to 1.66 | 2.26 | 0.34 | 0.994 | Au 87% |
| 21 | 1.60 to 1.70 | 2.52 | 0.30 | 0.994 | Au 88% |
| 22 | 1.62 to 1.73 | 2.66 | 0.19 | 0.994 | Au 88% |
| 23 | 1.67 to 1.76 | 2.61 | 0.21 | 0.994 | Au 88% |
| 24 | 1.69 to 1.79 | 2.69 | 0.18 | 0.994 | Au 87% |
| 25 | 1.72 to 1.86 | 2.58 | 0.25 | 0.993 | Au 86% |
| 26 | 1.74 to 1.87 | 2.48 | 0.23 | 0.993 | Au 87% |
| 27 | 1.78 to 1.89 | 2.45 | 0.23 | 0.993 | Au 87% |
| 28 | 1.83 to 1.90 | 2.48 | 0.23 | 0.993 | Au 86% |
| 29 | 1.83 to 1.93 | 2.44 | 0.24 | 0.992 | Au 86% |
| 30 | 1.84 to 1.94 | 2.46 | 0.30 | 0.992 | Au 86% |
| 31 | 1.91 to 1.99 | 2.44 | 0.26 | 0.992 | Au 86% |
| 32 | 1.92 to 2.00 | 2.47 | 0.24 | 0.992 | Au 86% |
| 33 | 1.94 to 2.09 | 2.49 | 0.19 | 0.992 | Au 85% |
| 34 | 1.98 to 2.09 | 2.38 | 0.28 | 0.991 | Au 85% |
| 35 | 2.03 to 2.10 | 2.39 | 0.23 | 0.991 | Au 86% |
| 36 | 2.04 to 2.12 | 2.43 | 0.20 | 0.991 | Au 85% |
| 37 | 2.06 to 2.17 | 2.33 | 0.31 | 0.990 | Au 84% |
| 38 | 2.07 to 2.19 | 2.22 | 0.28 | 0.990 | Au 82% |
| 39 | 2.14 to 2.21 | 2.35 | 0.24 | 0.990 | Au 82% |
| 40 | 2.16 to 2.23 | 2.41 | 0.24 | 0.990 | Au 83% |
| 41 | 2.21 to 2.30 | 2.44 | 0.19 | 0.989 | Au 80% |
| 42 | 2.24 to 2.31 | 2.41 | 0.14 | 0.989 | Au 79% |
| 43 | 2.27 to 2.36 | 2.47 | 0.23 | 0.989 | Au 78% |
| 44 | 2.28 to 2.37 | 2.57 | 0.20 | 0.988 | Au 80% |
| 45 | 2.31 to 2.44 | 2.56 | 0.21 | 0.988 | Au 71% |
| 46 | 2.34 to 2.45 | 2.59 | 0.17 | 0.988 | Au 67% |
| 47 | 2.35 to 2.49 | 2.46 | 0.15 | 0.987 | Au 63% |
| 48 | 2.43 to 2.51 | 2.41 | 0.10 | 0.987 | Au 60% |
| 49 | 2.46 to 2.59 | 2.41 | 0.11 | 0.987 | Au 56% |
| 50 | 2.47 to 2.61 | 2.44 | 0.10 | 0.986 | Au 56% |
| 51 | 2.47 to 2.62 | 2.37 | 0.09 | 0.986 | Au 55% |
| 52 | 2.49 to 2.65 | 2.35 | 0.10 | 0.986 | Au 46% |
| 53 | 2.59 to 2.76 | 2.31 | 0.06 | 0.985 | Ba 53% |
| 54 | 2.63 to 2.77 | 2.35 | 0.07 | 0.985 | Ba 51% |
| 55 | 2.70 to 2.82 | 2.40 | 0.10 | 0.984 | Au 46% |
| 56 | 2.72 to 2.87 | 2.41 | 0.09 | 0.984 | Ba 48% |
| 57 | 2.74 to 2.90 | 2.41 | 0.09 | 0.983 | Ba 46% |
| 58 | 2.79 to 2.94 | 2.41 | 0.10 | 0.983 | Ba 46% |
| 59 | 2.86 to 2.95 | 2.49 | 0.12 | 0.982 | Au 54% |
| 60 | 2.87 to 2.99 | 2.48 | 0.12 | 0.982 | Au 53% |
| 61 | 2.94 to 3.07 | 2.46 | 0.10 | 0.981 | Au 49% |
| 62 | 2.96 to 3.07 | 2.51 | 0.09 | 0.981 | Au 52% |
| 63 | 2.97 to 3.10 | 2.43 | 0.12 | 0.980 | Au 48% |
| 64 | 3.00 to 3.13 | 2.41 | 0.12 | 0.980 | Au 45% |
| 65 | 3.07 to 3.21 | 2.55 | 0.14 | 0.979 | Au 57% |
| 66 | 3.08 to 3.22 | 2.58 | 0.09 | 0.979 | Au 61% |
| 67 | 3.10 to 3.28 | 2.67 | 0.05 | 0.979 | Au 67% |
| 68 | 3.11 to 3.31 | 2.70 | 0.06 | 0.978 | Au 67% |
| 69 | 3.25 to 3.45 | 2.79 | 0.06 | 0.977 | Au 70% |
| 70 | 3.27 to 3.48 | 2.83 | 0.05 | 0.976 | Au 72% |
| 71 | 3.35 to 3.56 | 2.85 | 0.05 | 0.975 | Au 68% |
| 72 | 3.42 to 3.63 | 2.73 | 0.13 | 0.974 | Au 57% |
| 73 | 3.58 to 3.74 | 2.64 | 0.11 | 0.972 | Zn 59% |
| 74 | 3.62 to 3.77 | 2.61 | 0.08 | 0.971 | Zn 67% |
| 75 | 3.74 to 3.88 | 2.61 | 0.07 | 0.970 | Zn 64% |
| 76 | 3.81 to 3.96 | 2.50 | 0.14 | 0.968 | Zn 68% |
| 77 | 3.91 to 4.06 | 2.33 | 0.08 | 0.967 | Zn 79% |
| 78 | 3.99 to 4.09 | 2.35 | 0.11 | 0.966 | Zn 75% |
| 79 | 4.06 to 4.14 | 2.27 | 0.04 | 0.965 | Zn 78% |
| 80 | 4.06 to 4.15 | 2.28 | 0.03 | 0.965 | Zn 78% |
| 81 | 4.12 to 4.17 | 2.29 | 0.03 | 0.964 | Zn 78% |
| 82 | 4.13 to 4.19 | 2.29 | 0.03 | 0.964 | Zn 77% |
| 83 | 4.17 to 4.26 | 2.25 | 0.04 | 0.963 | Zn 75% |
| 84 | 4.17 to 4.30 | 2.21 | 0.07 | 0.963 | Zn 72% |
| 85 | 4.39 to 4.58 | 2.49 | 0.06 | 0.959 | Zn 86% |
| 86 | 4.45 to 4.63 | 2.42 | 0.07 | 0.957 | Zn 84% |
| 87 | 4.55 to 4.69 | 2.36 | 0.09 | 0.956 | Zn 83% |
| 88 | 4.58 to 4.73 | 2.36 | 0.06 | 0.955 | Zn 81% |
| 89 | 4.70 to 4.78 | 2.28 | 0.05 | 0.954 | Zn 79% |
| 90 | 4.71 to 4.81 | 2.29 | 0.07 | 0.953 | Zn 79% |
| 91 | 4.74 to 4.92 | 2.31 | 0.07 | 0.952 | Zn 73% |
| 92 | 4.75 to 4.93 | 2.25 | 0.10 | 0.951 | Zn 78% |
| 93 | 4.84 to 5.00 | 2.15 | 0.06 | 0.950 | Zn 83% |
| 94 | 4.88 to 5.03 | 2.16 | 0.09 | 0.949 | Zn 81% |
| 95 | 4.92 to 5.15 | 2.15 | 0.12 | 0.948 | Zn 80% |
| 96 | 5.04 to 5.17 | 2.03 | 0.06 | 0.946 | Zn 83% |
| 97 | 5.12 to 5.21 | 1.98 | 0.06 | 0.945 | Zn 77% |
| 98 | 5.17 to 5.23 | 2.06 | 0.04 | 0.944 | Zn 77% |
| 99 | 5.18 to 5.27 | 2.05 | 0.02 | 0.944 | Zn 78% |
| 100 | 5.19 to 5.29 | 2.04 | 0.02 | 0.943 | Zn 77% |
| 101 | 5.40 to 5.58 | 1.89 | 0.02 | 0.938 | Zn 79% |
| 102 | 5.48 to 5.59 | 1.85 | 0.02 | 0.937 | Zn 82% |
| 103 | 5.59 to 5.66 | 1.87 | 0.01 | 0.935 | Zn 73% |
| 104 | 5.61 to 5.76 | 1.88 | 0.01 | 0.934 | Zn 70% |
| 105 | 6.19 to 6.25 | 2.66 | 0.01 | 0.921 | Zn 85% |
| 106 | 6.24 to 6.27 | 2.65 | 0.01 | 0.921 | Zn 84% |
| 107 | 6.26 to 6.30 | 2.64 | 0.01 | 0.920 | Zn 82% |
| 108 | 6.27 to 6.33 | 2.63 | 0.00 | 0.920 | Zn 81% |

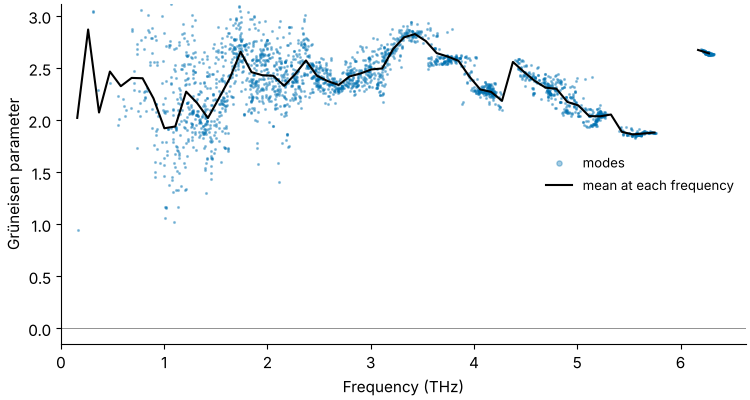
The volume Grüneisen parameters of 2,500 modes of S528 picked at random from the mesh, of which 5 lie outside the plot. A positive one softens as the crystal swells. Modes with a negative one hold 0.0% of the heat capacity at 300 K.

#### Expansion to first order

Warming at a fixed cell builds up a thermal pressure, positive in compression, whose slope with temperature is Σ c·γᵢ/V over the modes, where c is a mode's heat capacity. Letting the cell yield turns that into α = S·Σ c·γ/V. At 300 K, Cv = 2.9293 k per atom and V = 19.281 Å³ per atom, so Cv/V = 2.0976 MPa/K.

| Direction | γ, weighted by heat capacity | Thermal pressure's slope (MPa/K) | α (10⁻⁶/K) |
| --- | --- | --- | --- |
| xx | 2.194 | 4.603 | 5.16 |
| yy | 2.315 | 4.856 | 21.47 |
| zz | 2.568 | 5.386 | 25.38 |
| yz | 0.000 | 0.000 | 0.00 |
| xz | 0.000 | 0.000 | 0.00 |
| xy | 0.000 | 0.000 | 0.00 |

The first three add up to a volume coefficient of 52.0×10⁻⁶/K, and the shears are engineering strains. The tensor's principal values are 5.2, 21.5, 25.4×10⁻⁶/K. Zero-point motion alone swells the static cell by 0.39% in volume. The heat capacity at constant pressure adds T·V·α·C·α, which is 0.1109 k per atom at 300 K.

| T (K) | γ = αBV/Cv | α along a (10⁻⁶/K) | along b | along c | α volume | Volume over the static one (%) | Cp (J/(K mol of atoms)) |
| --- | --- | --- | --- | --- | --- | --- | --- |
| 30 | 2.362 | −0.26 | 6.98 | 9.42 | 16.15 | 0.403 | 7.610 |
| 40 | 2.374 | 1.00 | 9.68 | 12.67 | 23.35 | 0.423 | 10.957 |
| 50 | 2.378 | 1.99 | 11.93 | 15.25 | 29.18 | 0.449 | 13.685 |
| 75 | 2.379 | 3.46 | 15.83 | 19.49 | 38.78 | 0.535 | 18.249 |
| 100 | 2.377 | 4.16 | 18.00 | 21.78 | 43.94 | 0.639 | 20.765 |
| 125 | 2.376 | 4.53 | 19.25 | 23.08 | 46.86 | 0.753 | 22.235 |
| 150 | 2.375 | 4.75 | 20.01 | 23.87 | 48.63 | 0.873 | 23.162 |
| 200 | 2.374 | 4.99 | 20.84 | 24.72 | 50.54 | 1.121 | 24.242 |
| 250 | 2.374 | 5.10 | 21.24 | 25.14 | 51.48 | 1.377 | 24.859 |
| 300 | 2.374 | 5.16 | 21.47 | 25.38 | 52.01 | 1.635 | 25.278 |
| 350 | 2.373 | 5.20 | 21.61 | 25.52 | 52.33 | 1.896 | 25.598 |
| 400 | 2.373 | 5.23 | 21.70 | 25.62 | 52.55 | 2.159 | 25.864 |
| 450 | 2.373 | 5.24 | 21.77 | 25.68 | 52.69 | 2.422 | 26.098 |
| 500 | 2.373 | 5.26 | 21.81 | 25.73 | 52.80 | 2.685 | 26.312 |
| 600 | 2.373 | 5.27 | 21.87 | 25.79 | 52.94 | 3.214 | 26.704 |
| 700 | 2.373 | 5.28 | 21.91 | 25.83 | 53.02 | 3.744 | 27.068 |
| 800 | 2.373 | 5.29 | 21.93 | 25.85 | 53.07 | 4.275 | 27.419 |
| 900 | 2.373 | 5.29 | 21.95 | 25.87 | 53.11 | 4.805 | 27.760 |
| 1000 | 2.373 | 5.30 | 21.96 | 25.88 | 53.14 | 5.337 | 28.097 |

Under 30 K the mesh is too coarse for the few modes that count.

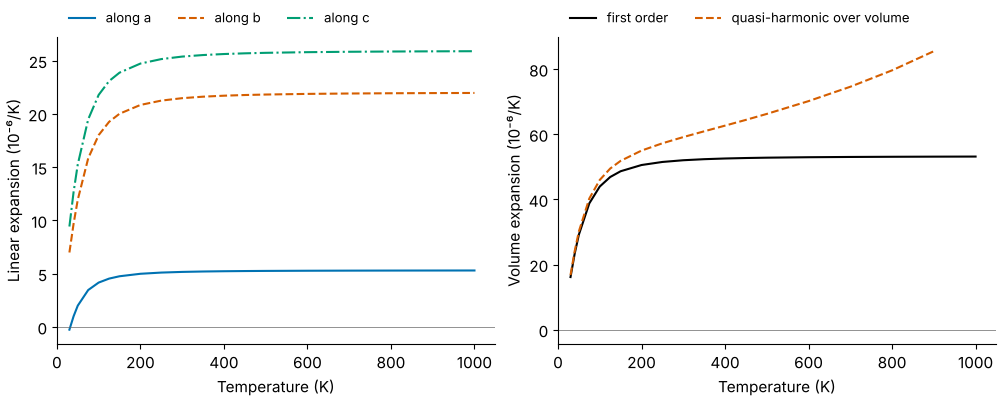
The coefficients of thermal expansion of S528, along the conventional cell's axes to first order (left) and of its volume (right). The quasi-harmonic curve ends where its least free energy leaves the volumes in the fit, or at 1,000 K.

#### The quasi-harmonic approximation over volume

At each of these volumes the cell's shape and the atoms were relaxed in the static potential, and the phonons were calculated again. Energies are in meV per atom, the static one being measured from the static minimum.

| Change (%) | Volume (Å³/atom) | Static energy | Static pressure (GPa) | Lowest mode (THz) | Mean (THz) | Phonons' free energy at 0 K | 300 K | 600 K | 900 K | In the fit |
| --- | --- | --- | --- | --- | --- | --- | --- | --- | --- | --- |
| −3.5 | 18.606 | 7.63 | 3.766 | 0.17 | 3.287 | 20.39 | −58.68 | −226.52 | −434.58 | yes |
| −2.0 | 18.895 | 2.41 | 2.046 | 0.17 | 3.177 | 19.71 | −61.34 | −231.73 | −442.36 | yes |
| −1.0 | 19.088 | 0.59 | 0.988 | 0.16 | 3.103 | 19.25 | −63.21 | −235.39 | −447.83 | yes |
| 0.0 | 19.281 | 0.00 | 0.000 | 0.16 | 3.033 | 18.81 | −65.02 | −238.96 | −453.17 | yes |
| 1.0 | 19.474 | 0.56 | −0.926 | 0.16 | 2.960 | 18.36 | −66.97 | −242.78 | −458.89 | yes |
| 2.0 | 19.666 | 2.20 | −1.789 | 0.15 | 2.889 | 17.92 | −68.90 | −246.60 | −464.59 | yes |
| 3.5 | 19.956 | 6.52 | −2.976 | 0.15 | 2.788 | 17.29 | −71.77 | −252.25 | −473.04 | yes |
| 5.0 | 20.245 | 12.87 | −4.042 | 0.14 | 2.688 | 16.68 | −74.70 | −258.03 | −481.68 | yes |
| 7.0 | 20.630 | 24.12 | −5.264 | 0.13 | 2.564 | 15.90 | −78.46 | −265.43 | −492.77 | yes |
| 9.5 | 21.112 | 41.83 | −6.488 | 0.13 | 2.422 | 15.02 | −82.38 | −273.16 | −504.33 | no |

Modes that are imaginary or under 0.1 THz are left out of the sums, and take their entropy with them. So the fit uses the longest run of volumes round the static one in which a real lowest mode keeps a third of its frequency, the share that is left out changes by under 0.05%, the cell relaxed, and the results lie on smooth curves.

The static energy is fitted by a third-order Birch–Murnaghan curve, which gives the calculated pressures within 0.03 GPa, and the phonons' free energy by a parabola, which misses it at 300 K by at most 0.079 meV per atom. Their sum F is least at the equilibrium volume. There B = V·∂²F/∂V², α = (∂s/∂V)/B with s the entropy, and Cp = Cv + T·V·B·α².

| T (K) | Volume (Å³/atom) | B (GPa) | α volume (10⁻⁶/K) | The same to first order | Cp (J/(K mol of atoms)) |
| --- | --- | --- | --- | --- | --- |
| 0 | 19.3544 | 94.1 | 0.0 | 0.0 | 0.000 |
| 50 | 19.3671 | 93.4 | 30.2 | 29.2 | 13.823 |
| 75 | 19.3848 | 92.7 | 40.3 | 38.8 | 18.381 |
| 100 | 19.4055 | 91.9 | 46.0 | 43.9 | 20.884 |
| 125 | 19.4288 | 91.1 | 49.5 | 46.9 | 22.346 |
| 150 | 19.4536 | 90.3 | 51.8 | 48.6 | 23.269 |
| 200 | 19.5058 | 88.6 | 55.0 | 50.5 | 24.356 |
| 250 | 19.5604 | 86.8 | 57.2 | 51.5 | 24.997 |
| 300 | 19.6176 | 85.0 | 59.1 | 52.0 | 25.455 |
| 350 | 19.6763 | 83.3 | 60.9 | 52.3 | 25.829 |
| 400 | 19.7371 | 81.4 | 62.6 | 52.5 | 26.163 |
| 450 | 19.7998 | 79.6 | 64.4 | 52.7 | 26.482 |
| 500 | 19.8646 | 77.8 | 66.2 | 52.8 | 26.797 |
| 600 | 20.0007 | 74.0 | 70.2 | 52.9 | 27.450 |
| 700 | 20.1460 | 70.1 | 74.6 | 53.0 | 28.165 |
| 800 | 20.3014 | 66.1 | 79.6 | 53.1 | 28.976 |
| 900 | 20.4694 | 62.0 | 85.5 | 53.1 | 29.922 |

By 1000 K the least free energy has left the volumes in the fit, and no value is given.

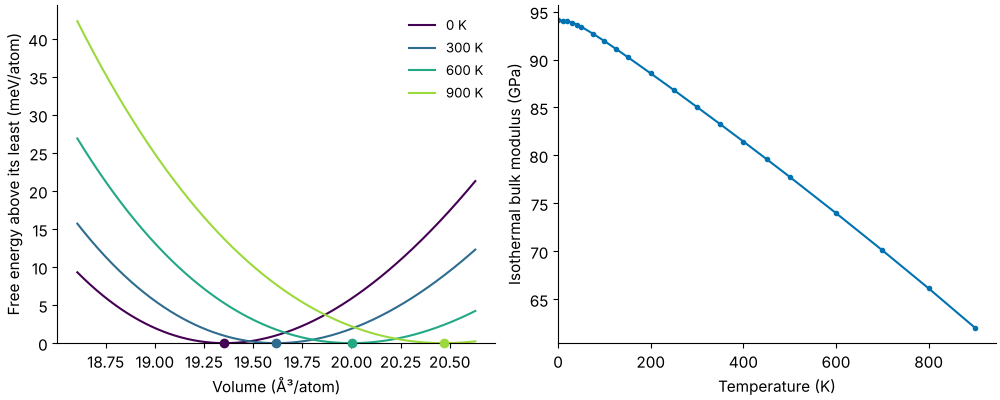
The fitted quasi-harmonic free energy of S528 against volume, each curve measured from its own lowest value, with a dot on each minimum that lies inside the range (left). The bulk modulus is the curvature at the minimum (right).

#### Error bars

The first-order calculation was repeated with a supercell of 936 atoms, a mesh of 6×6×6 and strains of ±1.0%. Its lowest mode is 0.21 THz. At 300 K the two runs give the following.

| Run | α along a (10⁻⁶/K) | along b | along c | α volume | γ = αBV/Cv | Static B (GPa) | Cp (J/(K mol of atoms)) | Entropy (J/(K mol of atoms)) |
| --- | --- | --- | --- | --- | --- | --- | --- | --- |
| Main | 5.16 | 21.47 | 25.38 | 52.01 | 2.37 | 95.73 | 25.28 | 46.45 |
| Repeated | 5.70 | 20.69 | 25.50 | 51.89 | 2.37 | 95.68 | 25.27 | 46.45 |

The fit over volume was repeated without an outer volume.

| Fit | B (GPa) | α volume (10⁻⁶/K) |
| --- | --- | --- |
| All volumes | 85.04 | 59.12 |
| Without the smallest | 85.72 | 58.99 |
| Without the largest | 84.23 | 60.29 |

The potential was tested against r²SCAN+rVV10 in a cell of 36 atoms of S528, at rest and with every atom moved at random by about 0.06 Å along each axis, one way and then the opposite way. The part of the forces that changes sign is harmonic, and the part that keeps its sign is anharmonic.

| Part | DFT's rms force (eV/Å) | The potential's over DFT's, by least squares | Rms miss |
| --- | --- | --- | --- |
| Harmonic | 0.3605 | 1.00 | 5% |
| Anharmonic | 0.0608 | 0.98 | 8% |

Scaling each set of constants to match DFT gives a further row. The expansion goes as the cubic constants over the square of the harmonic ones, γ as their plain ratio, B as the harmonic ones, and the entropy as −1.5R times their logarithm.

| Value | Source | Arithmetic | Change |
| --- | --- | --- | --- |
| Volume expansion, first order (10⁻⁶/K) | supercell, mesh and strain | 51.89 − 52.01 | −0.12 |
| Volume expansion, first order (10⁻⁶/K) | the two theories | 59.12 − 52.01 | 7.11 |
| Volume expansion, first order (10⁻⁶/K) | the potential against DFT | 52.01 × (1.00²/0.98 − 1) | 1.06 |
| Volume expansion, quasi-harmonic over volume (10⁻⁶/K) | the two theories | 52.01 − 59.12 | −7.11 |
| Volume expansion, quasi-harmonic over volume (10⁻⁶/K) | the fit's range | 60.29 − 59.12 | 1.17 |
| Volume expansion, quasi-harmonic over volume (10⁻⁶/K) | the potential against DFT | 59.12 × (1.00²/0.98 − 1) | 1.21 |
| Grüneisen parameter, αBV/Cv | supercell, mesh and strain | 2.37 − 2.37 | 0.00 |
| Grüneisen parameter, αBV/Cv | the two theories | 7.11 × 0.0456, which is BV/Cv in 10⁶ K | 0.32 |
| Grüneisen parameter, αBV/Cv | the potential against DFT | 2.37 × (1.00/0.98 − 1) | 0.05 |
| Cp (J/(K mol of atoms)) | supercell, mesh and strain | 25.27 − 25.28 | −0.01 |
| Cp (J/(K mol of atoms)) | the expansion's bar | 2 × 7.19/52.01 × 0.92, which is Cp − Cv | 0.25 |
| Vibrational entropy (J/(K mol of atoms)) | supercell, mesh and strain | 46.45 − 46.45 | 0.00 |
| Vibrational entropy (J/(K mol of atoms)) | the potential against DFT | 1.5R × ln 1.00 | 0.00 |
| Static bulk modulus (GPa) | supercell, mesh and strain | 95.68 − 95.73 | −0.05 |
| Static bulk modulus (GPa) | the potential against DFT | 95.73 × (1/1.00 − 1) | 0.00 |
| Bulk modulus, quasi-harmonic over volume (GPa) | the fit's range | 84.23 − 85.04 | −0.81 |
| Bulk modulus, quasi-harmonic over volume (GPa) | the potential against DFT | 85.04 × (1/1.00 − 1) | 0.00 |

A value's bar is the root of the sum of the squares of its changes, and at least one in the last place that is printed.

### The polymorph's values

| At 300 K | Value | Error bar | The bar covers |
| --- | --- | --- | --- |
| Volume expansion, first order (10⁻⁶/K) | 52.0 | ±7.2 | supercell, mesh and strain; the two theories; the potential against DFT |
| Volume expansion, quasi-harmonic over volume (10⁻⁶/K) | 59.1 | ±7.3 | the two theories; the fit's range; the potential against DFT |
| Grüneisen parameter, αBV/Cv | 2.37 | ±0.32 | supercell, mesh and strain; the two theories; the potential against DFT |
| Cp (J/(K mol of atoms)) | 25.28 | ±0.25 | supercell, mesh and strain; the expansion's bar |
| Vibrational entropy (J/(K mol of atoms)) | 46.45 | ±0.01 | supercell, mesh and strain; the potential against DFT |
| Static bulk modulus (GPa) | 95.7 | ±0.1 | supercell, mesh and strain; the potential against DFT |
| Bulk modulus, quasi-harmonic over volume (GPa) | 85.0 | ±0.8 | the fit's range; the potential against DFT |
| Cp (J/(g K)) | 0.173 | ±0.002 | supercell, mesh and strain; the expansion's bar |
| Debye temperature of the hot limit, from the mean square frequency (K) | 209 | not calculated | nothing |

The linear expansion of S528 at 300 K, to first order and in 10⁻⁶/K, is:

| Run | Along a | Along b | Along c | Least principal value | Middle | Greatest |
| --- | --- | --- | --- | --- | --- | --- |
| Main | 5.2 | 21.5 | 25.4 | 5.2 | 21.5 | 25.4 |
| Repeated with other settings | 5.7 | 20.7 | 25.5 | 5.7 | 20.7 | 25.5 |

As a test, six supercells were drawn from the harmonic phonons' own distribution of displacements, with zero-point motion. This is the rms force that the harmonic constants miss in them, as a share of the whole, at the first of 100, 300 and 600 K where it passes 40%. The test's supercell is smaller than the phonons', and has harmonic constants of its own. A large share need not shift an element's mean frequency much.

| T (K) | All atoms of S528 | Zn | Ba | Au |
| --- | --- | --- | --- | --- |
| 600 | 45% | 45% | 28% | 47% |

No bar covers anharmonicity beyond the quasi-harmonic level or the functional's error. The test against DFT enters only as overall ratios of the forces in a fixed cell, and strains nothing, so the potential's error can be far over these bars, most of all in the bulk modulus. In S528 45% of the rms force at 600 K isn't harmonic, so its values at that temperature and above are rough. Values above room temperature assume that the phase survives. The electrons' heat capacity is left out.

The route over volume fits a parabola to the phonons' free energy and entropy. On the same volumes, other polynomials give:

| T (K) | Fit | Volume expansion (10⁻⁶/K) | Bulk modulus (GPa) |
| --- | --- | --- | --- |
| 900 | Parabola, as above | 85.5 | 62.0 |
| 900 | Cubic | 69.0 | 74.4 |
| 900 | Quartic | 66.6 | 77.0 |

So these quasi-harmonic values hang on the fit's order, which no bar covers. The higher orders also follow the noise more, so they don't replace the parabola's.

## Thermal conductivity of the lattice of polymorph S528

The phonons here are calculated in the learned interatomic potential that was used for the structure search.

Phonons carry heat in two ways. Each mode travels as a particle until it is scattered, which gives κ = Σ c·v·v·τ/V from its heat capacity c, group velocity v and lifetime τ. Where branches lie closer together than their widths, heat also passes between them like a wave. That second part, the coherence, comes from the terms of the Green–Kubo formula that join two different branches at one wave vector, each weighted by a Lorentzian of their difference in frequency with the sum of their widths. It is negligible in simple crystals, but its share grows with temperature, and it can dominate in large or soft cells. Both need the modes' widths, and so the cubic part of the energy.

### Polymorph S528

The structure (36 atoms in the primitive cell) is at rest in the potential, and its harmonic constants come from a supercell of 2088 atoms.

#### How anharmonic it is

Six supercells were drawn at each temperature from the harmonic phonons' own distribution of displacements, with zero-point motion and without modes under 0.3 THz. The measure is the rms of the force that the harmonic constants miss, over the rms of the whole force. The test's supercell is smaller than the phonons', and has harmonic constants of its own. Perturbation theory is taken here to be rough where that passes 0.4.

| T (K) | All atoms | Zn | Ba | Au |
| --- | --- | --- | --- | --- |
| 100 | 0.195 | 0.185 | 0.096 | 0.213 |
| 300 | 0.339 | 0.327 | 0.176 | 0.360 |
| 600 | 0.455 | 0.448 | 0.280 | 0.471 |

#### Third-order force constants

Each atom of the primitive cell was moved by ±0.03 Å along each axis, together with each atom within 5.92 Å of it, in a supercell of 144 atoms. That took 60,048 supercells. From the force F on a third atom, Φ = −[F(+,+) − F(+,−) − F(−,+) + F(−,−)]/(4h²), where h is the step. The constants were kept for the 38,172 ordered sets of three atoms, the first in the primitive cell, that all lie within that range of one another. They should not depend on the order of the three, and averaging over the orders changed them by 1.19%. They should also sum to zero over any one atom, since moving the whole crystal costs nothing. The cut-off breaks that rule slightly, and restoring it changed them by 1.09%.

#### Widths

A mode decays into two others, or merges with one, at a rate given by the golden rule, and its width is that rate over 2π. The sum runs over a mesh of 150 wave vectors, of which 36 are distinct, with tetrahedra for the conservation of energy. Natural isotopes add a width that doesn't depend on temperature. Widths here are full widths in THz, and a lifetime is τ = 1/(2π × width). These are the optical modes at Γ. The rule fails for a mode that is wider than its frequency, and overstates the isotopes' width in a flat branch.

| Mode | THz | Width at 100 K | 300 K | 600 K | From isotopes | Lifetime at 300 K (ps) |
| --- | --- | --- | --- | --- | --- | --- |
| 4 | 0.90 | 0.0264 | 0.0849 | 0.1709 | 0.0000 | 1.88 |
| 5 | 0.99 | 0.0179 | 0.0593 | 0.1198 | 0.0000 | 2.69 |
| 6 | 1.02 | 0.0316 | 0.1011 | 0.2034 | 0.0000 | 1.57 |
| 7 | 1.13 | 0.0237 | 0.0768 | 0.1549 | 0.0001 | 2.07 |
| 8 | 1.16 | 0.0196 | 0.0641 | 0.1293 | 0.0001 | 2.48 |
| 9 | 1.18 | 0.0240 | 0.0795 | 0.1606 | 0.0000 | 2.00 |
| 10 | 1.20 | 0.0156 | 0.0506 | 0.1019 | 0.0001 | 3.14 |
| 11 | 1.29 | 0.0240 | 0.0805 | 0.1630 | 0.0000 | 1.98 |
| 12 | 1.38 | 0.0133 | 0.0454 | 0.0920 | 0.0000 | 3.50 |
| 13 | 1.42 | 0.0207 | 0.0677 | 0.1367 | 0.0000 | 2.35 |
| 14 | 1.46 | 0.0124 | 0.0430 | 0.0872 | 0.0000 | 3.70 |
| 15 | 1.47 | 0.0149 | 0.0523 | 0.1062 | 0.0000 | 3.04 |
| 16 | 1.51 | 0.0195 | 0.0663 | 0.1342 | 0.0000 | 2.40 |
| 17 | 1.54 | 0.0143 | 0.0488 | 0.0987 | 0.0000 | 3.26 |
| 18 | 1.58 | 0.0218 | 0.0718 | 0.1450 | 0.0000 | 2.21 |
| 19 | 1.60 | 0.0096 | 0.0318 | 0.0642 | 0.0000 | 5.00 |
| 20 | 1.61 | 0.0125 | 0.0420 | 0.0850 | 0.0000 | 3.78 |
| 21 | 1.69 | 0.0170 | 0.0572 | 0.1158 | 0.0000 | 2.78 |
| 22 | 1.72 | 0.0273 | 0.0927 | 0.1878 | 0.0000 | 1.72 |
| 23 | 1.73 | 0.0173 | 0.0583 | 0.1179 | 0.0000 | 2.73 |
| 24 | 1.74 | 0.0229 | 0.0739 | 0.1489 | 0.0001 | 2.15 |
| 25 | 1.76 | 0.0237 | 0.0785 | 0.1586 | 0.0000 | 2.03 |
| 26 | 1.81 | 0.0200 | 0.0652 | 0.1315 | 0.0000 | 2.44 |
| 27 | 1.84 | 0.0364 | 0.1150 | 0.2312 | 0.0000 | 1.38 |
| 28 | 1.87 | 0.0170 | 0.0566 | 0.1145 | 0.0000 | 2.81 |
| 29 | 1.88 | 0.0129 | 0.0422 | 0.0852 | 0.0001 | 3.76 |
| 30 | 1.91 | 0.0207 | 0.0676 | 0.1363 | 0.0001 | 2.35 |
| 31 | 2.00 | 0.0302 | 0.0972 | 0.1959 | 0.0000 | 1.64 |
| 32 | 2.01 | 0.0287 | 0.0917 | 0.1845 | 0.0001 | 1.73 |
| 33 | 2.01 | 0.0290 | 0.0926 | 0.1864 | 0.0001 | 1.72 |
| 34 | 2.04 | 0.0351 | 0.1123 | 0.2260 | 0.0000 | 1.42 |
| 35 | 2.05 | 0.0168 | 0.0558 | 0.1127 | 0.0001 | 2.85 |
| 36 | 2.06 | 0.0293 | 0.1008 | 0.2046 | 0.0000 | 1.58 |
| 37 | 2.13 | 0.0257 | 0.0831 | 0.1676 | 0.0000 | 1.91 |
| 38 | 2.17 | 0.0185 | 0.0606 | 0.1223 | 0.0001 | 2.62 |
| 39 | 2.20 | 0.0160 | 0.0524 | 0.1057 | 0.0001 | 3.03 |
| 40 | 2.21 | 0.0236 | 0.0767 | 0.1548 | 0.0000 | 2.07 |
| 41 | 2.29 | 0.0326 | 0.1039 | 0.2092 | 0.0001 | 1.53 |
| 42 | 2.29 | 0.0426 | 0.1376 | 0.2774 | 0.0000 | 1.16 |
| 43 | 2.33 | 0.0348 | 0.1126 | 0.2270 | 0.0000 | 1.41 |
| 44 | 2.36 | 0.0260 | 0.0843 | 0.1700 | 0.0000 | 1.89 |
| 45 | 2.38 | 0.0263 | 0.0832 | 0.1674 | 0.0003 | 1.91 |
| 46 | 2.44 | 0.0239 | 0.0738 | 0.1482 | 0.0002 | 2.15 |
| 47 | 2.47 | 0.0419 | 0.1295 | 0.2599 | 0.0003 | 1.23 |
| 48 | 2.48 | 0.0292 | 0.0942 | 0.1897 | 0.0003 | 1.68 |
| 49 | 2.57 | 0.0259 | 0.0833 | 0.1678 | 0.0002 | 1.91 |
| 50 | 2.61 | 0.0120 | 0.0374 | 0.0751 | 0.0005 | 4.20 |
| 51 | 2.61 | 0.0636 | 0.1908 | 0.3817 | 0.0000 | 0.834 |
| 52 | 2.66 | 0.0330 | 0.1041 | 0.2094 | 0.0001 | 1.53 |
| 53 | 2.68 | 0.0309 | 0.0967 | 0.1944 | 0.0003 | 1.64 |
| 54 | 2.71 | 0.0442 | 0.1410 | 0.2838 | 0.0007 | 1.12 |
| 55 | 2.73 | 0.0354 | 0.1103 | 0.2216 | 0.0004 | 1.44 |
| 56 | 2.78 | 0.0207 | 0.0637 | 0.1278 | 0.0006 | 2.47 |
| 57 | 2.92 | 0.0434 | 0.1368 | 0.2751 | 0.0001 | 1.16 |
| 58 | 2.94 | 0.0237 | 0.0749 | 0.1507 | 0.0001 | 2.12 |
| 59 | 2.97 | 0.0439 | 0.1358 | 0.2725 | 0.0004 | 1.17 |
| 60 | 2.99 | 0.0341 | 0.1054 | 0.2115 | 0.0009 | 1.50 |
| 61 | 3.01 | 0.0287 | 0.0881 | 0.1767 | 0.0005 | 1.80 |
| 62 | 3.01 | 0.0331 | 0.1001 | 0.2004 | 0.0001 | 1.59 |
| 63 | 3.02 | 0.0813 | 0.2444 | 0.4890 | 0.0001 | 0.651 |
| 64 | 3.11 | 0.0329 | 0.1036 | 0.2083 | 0.0013 | 1.52 |
| 65 | 3.11 | 0.0253 | 0.0759 | 0.1520 | 0.0021 | 2.04 |
| 66 | 3.15 | 0.0569 | 0.1733 | 0.3472 | 0.0003 | 0.917 |
| 67 | 3.20 | 0.0843 | 0.2563 | 0.5135 | 0.0002 | 0.620 |
| 68 | 3.25 | 0.0674 | 0.2106 | 0.4231 | 0.0005 | 0.754 |
| 69 | 3.26 | 0.0430 | 0.1317 | 0.2639 | 0.0002 | 1.21 |
| 70 | 3.28 | 0.0496 | 0.1550 | 0.3113 | 0.0003 | 1.03 |
| 71 | 3.37 | 0.0945 | 0.2877 | 0.5764 | 0.0009 | 0.551 |
| 72 | 3.57 | 0.1954 | 0.6072 | 1.2191 | 0.0102 | 0.258 |
| 73 | 3.64 | 0.0993 | 0.2948 | 0.5892 | 0.0003 | 0.539 |
| 74 | 3.72 | 0.1907 | 0.5971 | 1.1997 | 0.0258 | 0.255 |
| 75 | 3.75 | 0.1616 | 0.4940 | 0.9903 | 0.0097 | 0.316 |
| 76 | 3.87 | 0.0690 | 0.2139 | 0.4297 | 0.0012 | 0.740 |
| 77 | 3.91 | 0.0805 | 0.2455 | 0.4920 | 0.0015 | 0.644 |
| 78 | 4.03 | 0.0980 | 0.2909 | 0.5814 | 0.0027 | 0.542 |
| 79 | 4.09 | 0.0905 | 0.2701 | 0.5402 | 0.0094 | 0.569 |
| 80 | 4.10 | 0.1072 | 0.3157 | 0.6305 | 0.0177 | 0.477 |
| 81 | 4.11 | 0.0473 | 0.1412 | 0.2825 | 0.0358 | 0.899 |
| 82 | 4.13 | 0.1000 | 0.2924 | 0.5836 | 0.0217 | 0.507 |
| 83 | 4.20 | 0.0592 | 0.1733 | 0.3460 | 0.0503 | 0.712 |
| 84 | 4.30 | 0.0606 | 0.1759 | 0.3508 | 0.0000 | 0.905 |
| 85 | 4.46 | 0.0908 | 0.2687 | 0.5368 | 0.0258 | 0.541 |
| 86 | 4.59 | 0.0999 | 0.2820 | 0.5607 | 0.0199 | 0.527 |
| 87 | 4.70 | 0.1058 | 0.2972 | 0.5905 | 0.0351 | 0.479 |
| 88 | 4.70 | 0.0808 | 0.2273 | 0.4517 | 0.0150 | 0.657 |
| 89 | 4.75 | 0.1021 | 0.2881 | 0.5728 | 0.0138 | 0.527 |
| 90 | 4.76 | 0.1033 | 0.2894 | 0.5749 | 0.0303 | 0.498 |
| 91 | 4.81 | 0.0783 | 0.2191 | 0.4352 | 0.0170 | 0.674 |
| 92 | 4.83 | 0.0911 | 0.2552 | 0.5070 | 0.0087 | 0.603 |
| 93 | 4.87 | 0.1054 | 0.2949 | 0.5857 | 0.0132 | 0.517 |
| 94 | 4.90 | 0.0812 | 0.2271 | 0.4510 | 0.0248 | 0.632 |
| 95 | 5.10 | 0.0448 | 0.1248 | 0.2478 | 0.0199 | 1.10 |
| 96 | 5.12 | 0.0865 | 0.2411 | 0.4787 | 0.0195 | 0.611 |
| 97 | 5.17 | 0.1092 | 0.3009 | 0.5967 | 0.0012 | 0.527 |
| 98 | 5.21 | 0.1033 | 0.2868 | 0.5690 | 0.0639 | 0.454 |
| 99 | 5.24 | 0.0747 | 0.2069 | 0.4105 | 0.0286 | 0.676 |
| 100 | 5.29 | 0.1177 | 0.3253 | 0.6451 | 0.0000 | 0.489 |
| 101 | 5.44 | 0.1022 | 0.2809 | 0.5567 | 0.0172 | 0.534 |
| 102 | 5.56 | 0.1172 | 0.3205 | 0.6349 | 0.1128 | 0.367 |
| 103 | 5.62 | 0.0914 | 0.2487 | 0.4923 | 0.0845 | 0.478 |
| 104 | 5.77 | 0.1342 | 0.3647 | 0.7219 | 0.0000 | 0.436 |
| 105 | 6.22 | 0.0421 | 0.1122 | 0.2216 | 0.1235 | 0.675 |
| 106 | 6.25 | 0.0527 | 0.1388 | 0.2738 | 0.2095 | 0.457 |
| 107 | 6.28 | 0.0458 | 0.1216 | 0.2400 | 0.3494 | 0.338 |
| 108 | 6.29 | 0.0499 | 0.1320 | 0.2606 | 0.3424 | 0.335 |

Over the whole mesh at 300 K, with the branches numbered by frequency and the means weighted by heat capacity:

| Branch | Mean THz | Heat capacity (kJ/(m³ K)) | Mean speed (km/s) | Mean width (THz) | Particle conductivity (mW/(m K)) |
| --- | --- | --- | --- | --- | --- |
| 1 | 0.68 | 19.7 | 1.008 | 0.0340 | 54.4 |
| 2 | 0.74 | 19.7 | 0.956 | 0.0391 | 61.4 |
| 3 | 0.88 | 19.7 | 0.779 | 0.0506 | 60.7 |
| 4 | 1.00 | 19.8 | 0.643 | 0.0490 | 21.7 |
| 5 | 1.08 | 19.8 | 0.538 | 0.0682 | 8.5 |
| 6 | 1.13 | 19.8 | 0.412 | 0.0623 | 3.5 |
| 7 | 1.18 | 19.8 | 0.323 | 0.0612 | 2.6 |
| 8 | 1.20 | 19.8 | 0.325 | 0.0661 | 2.7 |
| 9 | 1.24 | 19.8 | 0.288 | 0.0627 | 2.1 |
| 10 | 1.28 | 19.8 | 0.339 | 0.0676 | 4.1 |
| 11 | 1.32 | 19.8 | 0.332 | 0.0702 | 2.6 |
| 12 | 1.36 | 19.8 | 0.295 | 0.0673 | 1.9 |
| 13 | 1.38 | 19.8 | 0.324 | 0.0630 | 2.8 |
| 14 | 1.42 | 19.8 | 0.383 | 0.0583 | 4.9 |
| 15 | 1.45 | 19.8 | 0.378 | 0.0585 | 4.9 |
| 16 | 1.48 | 19.8 | 0.379 | 0.0556 | 3.7 |
| 17 | 1.53 | 19.8 | 0.341 | 0.0555 | 3.2 |
| 18 | 1.56 | 19.8 | 0.273 | 0.0580 | 1.7 |
| 19 | 1.59 | 19.8 | 0.283 | 0.0565 | 1.8 |
| 20 | 1.62 | 19.8 | 0.251 | 0.0590 | 1.4 |
| 21 | 1.65 | 19.8 | 0.307 | 0.0632 | 2.1 |
| 22 | 1.68 | 19.8 | 0.253 | 0.0667 | 1.3 |
| 23 | 1.72 | 19.8 | 0.260 | 0.0666 | 1.4 |
| 24 | 1.74 | 19.8 | 0.263 | 0.0713 | 1.5 |
| 25 | 1.78 | 19.8 | 0.359 | 0.0699 | 2.8 |
| 26 | 1.82 | 19.8 | 0.224 | 0.0716 | 1.1 |
| 27 | 1.85 | 19.7 | 0.218 | 0.0691 | 1.4 |
| 28 | 1.87 | 19.7 | 0.217 | 0.0724 | 0.8 |
| 29 | 1.89 | 19.7 | 0.192 | 0.0689 | 0.7 |
| 30 | 1.92 | 19.7 | 0.254 | 0.0756 | 1.2 |
| 31 | 1.95 | 19.7 | 0.222 | 0.0820 | 1.0 |
| 32 | 1.97 | 19.7 | 0.196 | 0.0833 | 0.7 |
| 33 | 2.00 | 19.7 | 0.227 | 0.0793 | 0.8 |
| 34 | 2.02 | 19.7 | 0.202 | 0.0810 | 0.6 |
| 35 | 2.06 | 19.7 | 0.202 | 0.0821 | 0.7 |
| 36 | 2.08 | 19.7 | 0.200 | 0.0827 | 0.9 |
| 37 | 2.12 | 19.7 | 0.247 | 0.0899 | 1.2 |
| 38 | 2.15 | 19.7 | 0.226 | 0.0790 | 1.1 |
| 39 | 2.18 | 19.7 | 0.161 | 0.0878 | 0.4 |
| 40 | 2.19 | 19.7 | 0.205 | 0.0919 | 0.7 |
| 41 | 2.25 | 19.7 | 0.244 | 0.1048 | 0.7 |
| 42 | 2.27 | 19.7 | 0.223 | 0.1010 | 0.7 |
| 43 | 2.31 | 19.7 | 0.219 | 0.0978 | 0.7 |
| 44 | 2.33 | 19.7 | 0.208 | 0.1047 | 0.6 |
| 45 | 2.37 | 19.7 | 0.255 | 0.1054 | 0.9 |
| 46 | 2.40 | 19.6 | 0.212 | 0.1098 | 0.6 |
| 47 | 2.45 | 19.6 | 0.287 | 0.1089 | 1.8 |
| 48 | 2.48 | 19.6 | 0.229 | 0.1064 | 0.6 |
| 49 | 2.51 | 19.6 | 0.236 | 0.1045 | 0.8 |
| 50 | 2.54 | 19.6 | 0.236 | 0.1137 | 0.6 |
| 51 | 2.57 | 19.6 | 0.243 | 0.1207 | 0.6 |
| 52 | 2.60 | 19.6 | 0.255 | 0.1141 | 0.8 |
| 53 | 2.66 | 19.6 | 0.295 | 0.0897 | 1.5 |
| 54 | 2.69 | 19.6 | 0.321 | 0.1061 | 1.3 |
| 55 | 2.74 | 19.6 | 0.311 | 0.1067 | 1.4 |
| 56 | 2.80 | 19.6 | 0.272 | 0.1046 | 1.0 |
| 57 | 2.83 | 19.6 | 0.291 | 0.1030 | 1.2 |
| 58 | 2.86 | 19.5 | 0.290 | 0.1033 | 1.1 |
| 59 | 2.90 | 19.5 | 0.306 | 0.1015 | 1.5 |
| 60 | 2.95 | 19.5 | 0.239 | 0.1196 | 0.6 |
| 61 | 2.99 | 19.5 | 0.263 | 0.1128 | 1.0 |
| 62 | 3.01 | 19.5 | 0.255 | 0.1279 | 0.7 |
| 63 | 3.05 | 19.5 | 0.247 | 0.1211 | 0.7 |
| 64 | 3.08 | 19.5 | 0.252 | 0.1329 | 0.6 |
| 65 | 3.12 | 19.5 | 0.170 | 0.1321 | 0.3 |
| 66 | 3.14 | 19.5 | 0.210 | 0.1315 | 0.5 |
| 67 | 3.19 | 19.5 | 0.264 | 0.1491 | 0.6 |
| 68 | 3.23 | 19.5 | 0.319 | 0.1862 | 0.8 |
| 69 | 3.33 | 19.4 | 0.297 | 0.2034 | 0.5 |
| 70 | 3.37 | 19.4 | 0.302 | 0.2261 | 0.5 |
| 71 | 3.43 | 19.4 | 0.358 | 0.2645 | 0.6 |
| 72 | 3.55 | 19.4 | 0.370 | 0.3847 | 0.6 |
| 73 | 3.66 | 19.3 | 0.377 | 0.4588 | 0.5 |
| 74 | 3.71 | 19.3 | 0.317 | 0.5039 | 0.3 |
| 75 | 3.80 | 19.3 | 0.368 | 0.4581 | 0.3 |
| 76 | 3.90 | 19.3 | 0.306 | 0.3304 | 0.3 |
| 77 | 4.00 | 19.2 | 0.281 | 0.2741 | 0.3 |
| 78 | 4.03 | 19.2 | 0.236 | 0.2642 | 0.3 |
| 79 | 4.10 | 19.2 | 0.172 | 0.2512 | 0.1 |
| 80 | 4.12 | 19.2 | 0.172 | 0.2705 | 0.2 |
| 81 | 4.15 | 19.2 | 0.079 | 0.2771 | 0.0 |
| 82 | 4.16 | 19.2 | 0.152 | 0.2800 | 0.1 |
| 83 | 4.19 | 19.2 | 0.152 | 0.2308 | 0.1 |
| 84 | 4.23 | 19.1 | 0.203 | 0.2084 | 0.2 |
| 85 | 4.47 | 19.1 | 0.240 | 0.2805 | 0.3 |
| 86 | 4.53 | 19.0 | 0.350 | 0.2672 | 0.6 |
| 87 | 4.61 | 19.0 | 0.379 | 0.2834 | 0.6 |
| 88 | 4.68 | 19.0 | 0.280 | 0.3034 | 0.3 |
| 89 | 4.72 | 19.0 | 0.175 | 0.3229 | 0.1 |
| 90 | 4.75 | 19.0 | 0.231 | 0.3043 | 0.2 |
| 91 | 4.82 | 18.9 | 0.244 | 0.2773 | 0.3 |
| 92 | 4.85 | 18.9 | 0.290 | 0.2633 | 0.4 |
| 93 | 4.92 | 18.9 | 0.258 | 0.3366 | 0.2 |
| 94 | 4.95 | 18.9 | 0.315 | 0.3458 | 0.3 |
| 95 | 5.04 | 18.8 | 0.491 | 0.4097 | 0.7 |
| 96 | 5.10 | 18.8 | 0.237 | 0.3390 | 0.2 |
| 97 | 5.17 | 18.8 | 0.158 | 0.2549 | 0.1 |
| 98 | 5.21 | 18.8 | 0.122 | 0.3151 | 0.1 |
| 99 | 5.23 | 18.8 | 0.170 | 0.3381 | 0.1 |
| 100 | 5.25 | 18.8 | 0.175 | 0.3272 | 0.1 |
| 101 | 5.49 | 18.7 | 0.339 | 0.3283 | 0.4 |
| 102 | 5.55 | 18.6 | 0.199 | 0.3840 | 0.1 |
| 103 | 5.62 | 18.6 | 0.124 | 0.3626 | 0.0 |
| 104 | 5.69 | 18.6 | 0.272 | 0.3702 | 0.2 |
| 105 | 6.23 | 18.3 | 0.094 | 0.2836 | 0.0 |
| 106 | 6.26 | 18.3 | 0.084 | 0.4106 | 0.0 |
| 107 | 6.28 | 18.3 | 0.074 | 0.4476 | 0.0 |
| 108 | 6.30 | 18.3 | 0.082 | 0.3272 | 0.0 |

The heat capacity comes to 2.10 MJ/(m³ K), and the last column to 0.307 W/(m K). The mean mode moves at 0.28 km/s and has a width of 0.17 THz, against a mean spacing between branches of 6.33/108 = 0.059 THz. Weighted by the particle conductivity, the median speed is 1.25 km/s, the median lifetime 5.2 ps and the median mean free path 7.4 nm.

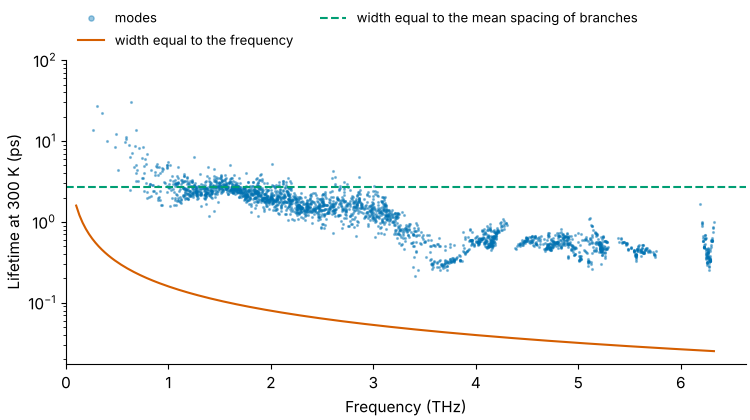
The lifetimes at 300 K of 2,500 modes of S528, picked at random from the mesh's distinct wave vectors. Modes below the dashed line overlap their neighbours, as do some above it where branches crowd. Below the solid line a mode would hardly oscillate, and none of those drawn lies there.

#### The conductivity

Conductivities are in W/(m K). x, y and z are the Cartesian axes in which the conventional cell's unit vectors are a = (1.000, 0.000, 0.000), b = (0.000, 1.000, 0.000), c = (0.000, 0.000, 1.000).

| T (K) | xx | yy | zz | yz | xz | xy | Mean as particles | Mean between branches | Mean in total | Width ÷ frequency, capped at 100%, mean by heat capacity |
| --- | --- | --- | --- | --- | --- | --- | --- | --- | --- | --- |
| 50 | 2.457 | 2.393 | 2.223 | 0.000 | 0.000 | 0.000 | 2.278 | 0.080 | 2.358 | 0.7% |
| 100 | 1.117 | 1.122 | 1.084 | 0.000 | 0.000 | 0.000 | 0.972 | 0.136 | 1.108 | 1.6% |
| 150 | 0.783 | 0.793 | 0.784 | 0.000 | 0.000 | 0.000 | 0.627 | 0.160 | 0.786 | 2.4% |
| 200 | 0.630 | 0.640 | 0.644 | 0.000 | 0.000 | 0.000 | 0.465 | 0.173 | 0.638 | 3.3% |
| 300 | 0.486 | 0.493 | 0.508 | 0.000 | 0.000 | 0.000 | 0.307 | 0.188 | 0.496 | 5.0% |
| 400 | 0.417 | 0.421 | 0.442 | 0.000 | 0.000 | 0.000 | 0.230 | 0.197 | 0.427 | 6.6% |
| 500 | 0.377 | 0.379 | 0.402 | 0.000 | 0.000 | 0.000 | 0.184 | 0.202 | 0.386 | 8.3% |
| 600 | 0.351 | 0.351 | 0.375 | 0.000 | 0.000 | 0.000 | 0.153 | 0.206 | 0.359 | 9.9% |
| 750 | 0.325 | 0.322 | 0.347 | 0.000 | 0.000 | 0.000 | 0.122 | 0.209 | 0.331 | 12.4% |
| 900 | 0.308 | 0.303 | 0.328 | 0.000 | 0.000 | 0.000 | 0.102 | 0.211 | 0.313 | 14.9% |

At 300 K the principal values are 0.486, 0.493 and 0.508, and the terms between branches give 38% of the mean. From 300 to 600 K the mean goes as T to the power −0.47, where particles with a classical heat capacity would give −1. The value at 50 K hangs on few modes, and is the least sure.

With the heat capacity C, the mean conductivity gives the diffusivity κ/C, which sets how fast a change of temperature spreads, and the effusivity √(κC), which sets how much heat a surface takes up.

| T (K) | κ (W/(m K)) | C (MJ/(m³ K)) | Diffusivity (mm²/s) | Effusivity (W √s/(m² K)) |
| --- | --- | --- | --- | --- |
| 100 | 1.11 | 1.77 | 0.626 | 1400 |
| 300 | 0.496 | 2.10 | 0.236 | 1020 |
| 600 | 0.359 | 2.13 | 0.168 | 880 |

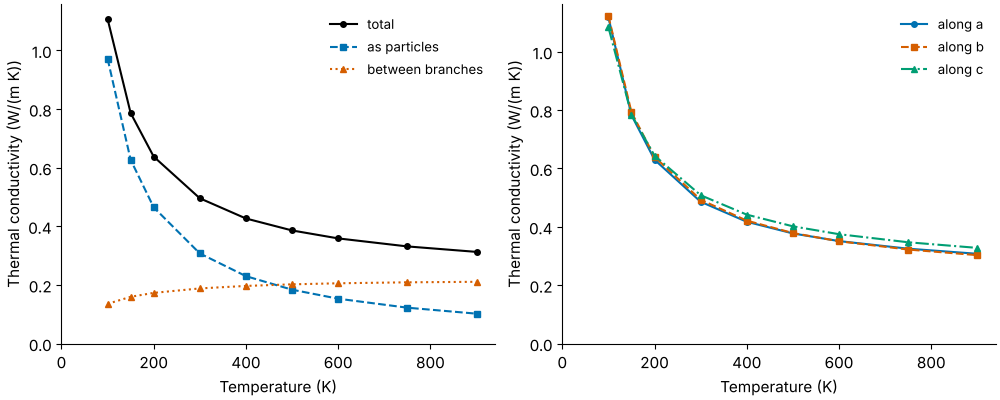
The lattice's thermal conductivity of S528, from the first run (on a mesh, with Lorentzian lines), as the mean over directions with its two parts (left), and in total along the conventional cell's axes (right).

#### Which phonons carry it

| Frequency (THz) | Particle conductivity at 300 K (mW/(m K)) |
| --- | --- |
| 0.00 to 0.32 | 16.5 |
| 0.32 to 0.63 | 62.4 |
| 0.63 to 0.95 | 108.1 |
| 0.95 to 1.27 | 32.9 |
| 1.27 to 1.58 | 28.6 |
| 1.58 to 1.90 | 15.0 |
| 1.90 to 2.22 | 9.3 |
| 2.22 to 2.53 | 7.6 |
| 2.53 to 2.85 | 7.8 |
| 2.85 to 3.17 | 7.2 |
| 3.17 to 3.48 | 2.8 |
| 3.48 to 3.80 | 1.7 |
| 3.80 to 4.11 | 1.3 |
| 4.11 to 4.43 | 0.7 |
| 4.43 to 4.75 | 2.1 |
| 4.75 to 5.06 | 1.9 |
| 5.06 to 5.38 | 0.8 |
| 5.38 to 5.70 | 0.7 |
| 5.70 to 6.01 | 0.1 |
| 6.01 to 6.33 | 0.1 |

| Mean free path up to (nm) | Share of the particle conductivity |
| --- | --- |
| 0.12 | 0.5% |
| 0.24 | 2.5% |
| 0.48 | 7.9% |
| 0.96 | 17.3% |
| 1.9 | 28.3% |
| 3.9 | 39.5% |
| 7.7 | 51.1% |
| 15 | 68.2% |
| 31 | 79.9% |
| 62 | 91.2% |

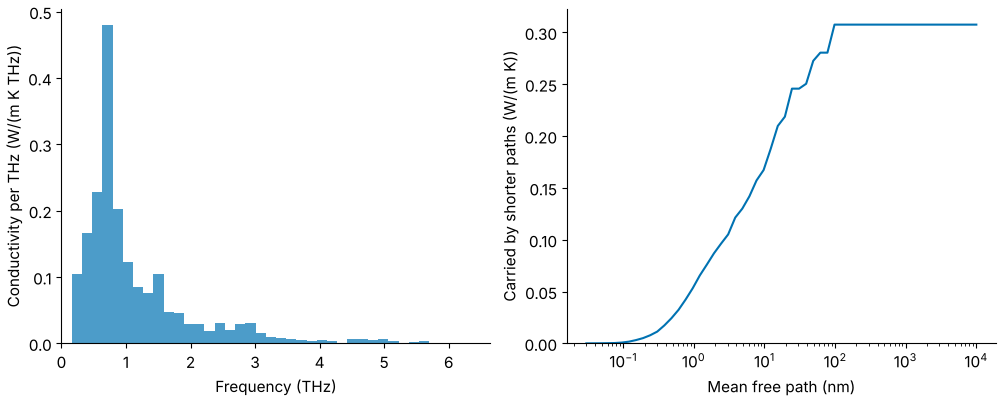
Which phonons of S528 carry the particle part of the conductivity at 300 K, by frequency (left) and accumulated over mean free path (right). Half of it comes from under 0.8 THz, and half from paths shorter than 7.4 nm.

Walls a distance L apart add a rate of about v/L to each mode. This is the mean conductivity with them, taking the terms between branches as unchanged, beside that of an isotopically pure crystal.

| T (K) | Large crystal | L = 10 nm | L = 30 nm | L = 100 nm | L = 1,000 nm | No isotopes |
| --- | --- | --- | --- | --- | --- | --- |
| 100 | 1.11 | 0.494 | 0.661 | 0.842 | 1.05 | 1.11 |
| 300 | 0.496 | 0.363 | 0.414 | 0.456 | 0.490 | 0.497 |
| 600 | 0.359 | 0.310 | 0.332 | 0.347 | 0.357 | 0.359 |

#### Convergence

At 300 K, as means over directions in W/(m K):

| Run | Wave vectors | Range of the constants (Å) | As particles | Between branches | Total |
| --- | --- | --- | --- | --- | --- |
| Main | 150 | 5.92 | 0.307 | 0.188 | 0.496 |
| Coarser mesh | 64 | 5.92 | 0.238 | 0.229 | 0.467 |
| Coarser mesh and shorter range | 64 | 4.86 | 0.245 | 0.230 | 0.475 |

The bar below also uses the test against r²SCAN+rVV10 that was made for the thermal expansion, in which the potential's harmonic forces were 1.00 times DFT's, and its anharmonic ones 0.98 times.

The runs' differences give an error bar on the mean at 300 K. Where the finer mesh gives more, what a mesh misses is taken to go as its spacing. The particle part goes as the harmonic constants to the power 3.5, over the square of the cubic ones, and the coherence roughly as the root of the harmonic ones. Scaling each set to match DFT's forces gives the last two rows.

| Source | Arithmetic | Change (W/(m K)) |
| --- | --- | --- |
| Mesh, carried on to an endless one | (0.496 − 0.467)/(∛(150/64) − 1) | 0.088 |
| Range of the constants | 0.475 − 0.467 | 0.008 |
| The potential against DFT, in the particle part | 0.307 × (0.98²/1.00^3.5 − 1) | −0.012 |
| The potential against DFT, in the coherence | 0.188 × (1/√1.00 − 1) | 0.000 |

The root of the sum of their squares is 0.089 W/(m K).

A finite mesh misses the longest sound waves, and relaxation times treat collisions that keep the crystal momentum as if they resisted the flow. Both tend to make the value too low, and leaving out four-phonon scattering and defects makes it too high.

### The polymorph's values

At 300 K the mean is 0.50 ± 0.09 W/(m K). That bar is the mean's alone, and covers the mesh and the range of the third-order constants, and the potential's difference from DFT. It doesn't cover the harmonic supercell's size, four-phonon scattering, the shift of frequencies with temperature or defects, which may matter more.

At 300 K S528 conducts 0.486, 0.493 and 0.508 W/(m K) along its conventional axes a, b and c. Half of its particle part comes from mean free paths under 7.4 nm, and grains of 30 nm would bring the mean down to 0.414 W/(m K).

A screw axis or glide plane pairs bands on the zone's faces. Where the mesh has points there, their heat can be counted as coherence, so that share may be too high and the particle part too low. The total is hardly affected, but the figures for grains and free paths rest on the particle part. This is the lattice's part alone. If it is a metal, as in the DFT that relaxed it, the electrons carry heat too and scatter the phonons, and both are left out. In S528 45% of the rms force at 600 K isn't harmonic, so its values at that temperature and above are rough. The values are for a perfect crystal, and assume that the phase survives at each temperature.



## Powder patterns and thermal motion of polymorph S528

DFT here is VASP in r²SCAN+rVV10.

The phonons here are calculated in the learned interatomic potential that was used for the structure search.

A powder pattern is how a laboratory would recognise the phase. The lines' places follow from the cell by Bragg's law, λ = 2d sin θ, and their strengths from the structure factor F = Σ f·exp(−2π² g·U·g)·exp(2πi g·r), summed over the atoms. Here g is the reciprocal vector of length 1/d, r an atom's place, U its tensor of mean square displacements, and f its scattering strength. For X-rays f starts at the atomic number and falls with sin θ/λ, and for neutrons it's a fixed length, which doesn't grow with the atomic number. Both come from standard tables for neutral, natural atoms. The wavelength is set to λ = 1.5406 Å (copper Kα₁) throughout.

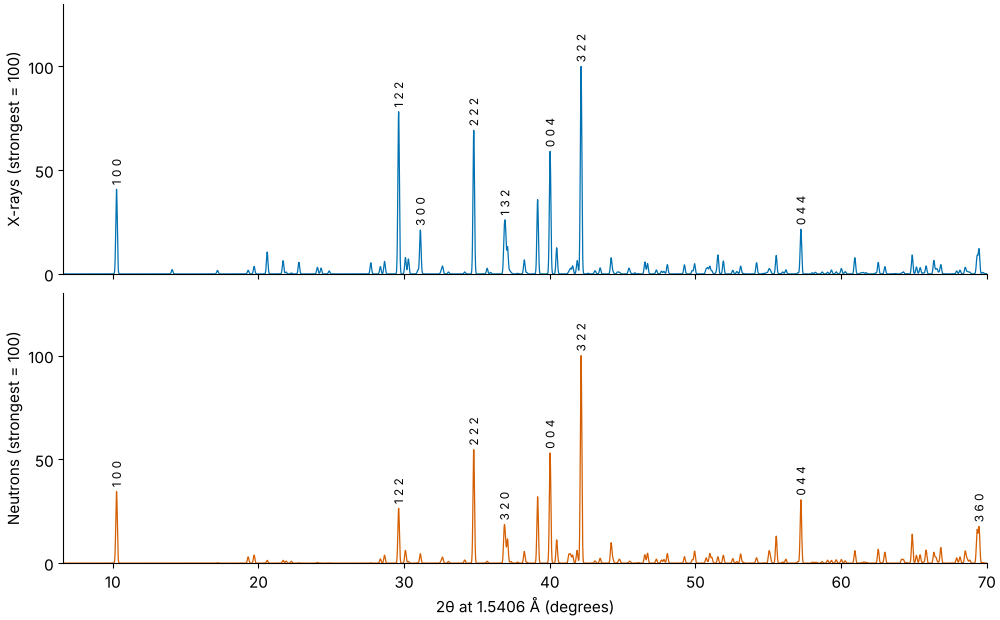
The calculated powder pattern of S528, for X-rays (top) and neutrons (bottom). Lines are given a full width of 0.12°, and some strong peaks are labelled, in the conventional cell of S528, by the reflection that adds the most at their top.

### Polymorph S528

DFT's static cell, in Pbcm, has a = 8.602, b = 9.131 and c = 8.933 Å, with α = 90.0°, β = 90.0° and γ = 90.0°. The thermal strain comes from the learned potential's phonons in twelve strained cells. To first order it is the elastic compliance times Σ E·γ/V, where E is a mode's energy with its zero-point part, γ its Grüneisen tensor and V the volume. At 300 K that gives 0.16%, 0.68% and 0.79% along a, b and c. The cell then has a = 8.616, b = 9.193 and c = 9.004 Å, with α = 90.0°, β = 90.0° and γ = 90.0°, which is 1.6% larger in volume. The fractional coordinates are left as DFT's.

#### Thermal motion

An atom of mass m has U = Σ E·e·e*/(m·ω²), averaged over the mesh's wave vectors and summed over the branches, where E is a mode's energy with its zero-point part and e the atom's part of its eigenvector. These come from the learned potential's harmonic phonons, on a mesh of 8×8×8. A finite mesh misses a little of the longest waves' motion. At 300 K the distinct sites have the following, in Å², with B = 8π²U for the mean.

| Element and Wyckoff letter | x | y | z | Least U | Middle | Greatest | Mean U | B |
| --- | --- | --- | --- | --- | --- | --- | --- | --- |
| Zn d | 0.9639 | 0.5472 | 0.7500 | 0.0123 | 0.0129 | 0.0180 | 0.0144 | 1.14 |
| Zn c | 0.3441 | 0.7500 | 0.5000 | 0.0090 | 0.0103 | 0.0130 | 0.0108 | 0.85 |
| Zn c | 0.0237 | 0.2500 | 0.5000 | 0.0095 | 0.0119 | 0.0125 | 0.0113 | 0.89 |
| Ba d | 0.5116 | 0.5125 | 0.7500 | 0.0092 | 0.0093 | 0.0108 | 0.0098 | 0.77 |
| Au d | 0.8234 | 0.2763 | 0.7500 | 0.0099 | 0.0105 | 0.0145 | 0.0116 | 0.92 |
| Au e | 0.1721 | 0.5189 | 0.5119 | 0.0088 | 0.0111 | 0.0164 | 0.0121 | 0.96 |
| Au d | 0.8336 | 0.8141 | 0.7500 | 0.0086 | 0.0113 | 0.0156 | 0.0119 | 0.94 |
| Au c | 0.6389 | 0.7500 | 0.5000 | 0.0086 | 0.0106 | 0.0126 | 0.0106 | 0.84 |

| T (K) | Mean U of Zn | Mean U of Ba | Mean U of Au |
| --- | --- | --- | --- |
| 0 | 0.0022 | 0.0015 | 0.0014 |
| 100 | 0.0046 | 0.0035 | 0.0041 |
| 200 | 0.0083 | 0.0066 | 0.0078 |
| 300 | 0.0121 | 0.0098 | 0.0117 |
| 400 | 0.0161 | 0.0130 | 0.0155 |
| 600 | 0.0240 | 0.0194 | 0.0232 |
| 900 | 0.0359 | 0.0291 | 0.0348 |

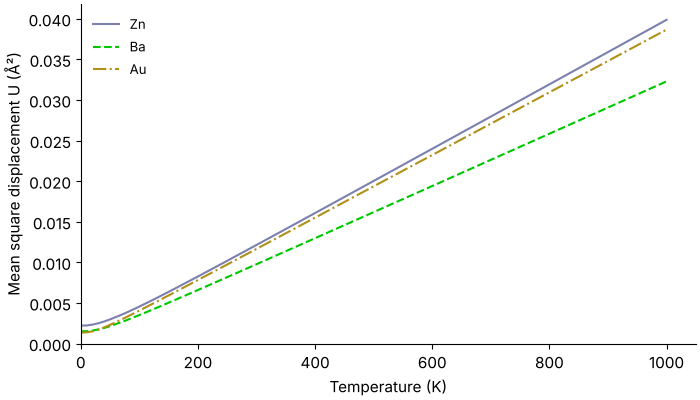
The harmonic mean square displacement along one direction in S528, averaged over directions and over each element's atoms. What remains at 0 K is zero-point motion.

#### The strongest X-ray line, worked through

For 3 2 2, d = 2.1423 Å, so 2θ = 42.15° and sin θ/λ = 0.2334 per Å. Each element's sum is over its atoms in the calculated cell of 36, and holds their phases and thermal factors.

| Element | f (electrons) | Sum, real part | Imaginary part |
| --- | --- | --- | --- |
| Zn | 23.07 | −9.592 | 0.000 |
| Ba | 42.47 | 3.696 | 0.000 |
| Au | 64.53 | −16.770 | 0.000 |

Adding f times each sum gives |F| = 1146.5 electrons. The line's strength is |F|² times the number of equivalent reflections, 8, times the Lorentz and polarisation factor (1 + cos²2θ)/(sin²θ·cos θ) = 12.8. Neutrons have the same form without the factor 1 + cos²2θ.

#### Lines

From 2θ = 3.1° to 70°, 98 distinct reflections reach 1% of the strongest for X-rays or for neutrons. Reflections that overlap are listed apart.

| h k l | d (Å) | 2θ (°) | Equivalents | X-ray F (electrons) | X-ray strength (strongest = 100) | Neutron F (fm) | Neutron strength (strongest = 100) |
| --- | --- | --- | --- | --- | --- | --- | --- |
| 1 0 0 | 8.6164 | 10.26 | 2 | 333.8 | 40.8 | 49.4 | 34.6 |
| 1 1 0 | 6.2867 | 14.08 | 4 | 74.1 | 2.1 | 0.5 | 0.0 |
| 1 1 1 | 5.1546 | 17.19 | 8 | 57.5 | 1.7 | 3.4 | 0.2 |
| 0 2 0 | 4.5966 | 19.29 | 2 | 132.9 | 1.8 | 27.2 | 3.0 |
| 0 0 2 | 4.5021 | 19.70 | 2 | 194.0 | 3.6 | 31.6 | 3.9 |
| 2 0 0 | 4.3082 | 20.60 | 2 | 345.8 | 10.6 | 19.4 | 1.3 |
| 0 2 1 | 4.0940 | 21.69 | 4 | 200.7 | 6.4 | 14.5 | 1.4 |
| 2 1 0 | 3.9011 | 22.78 | 4 | 197.7 | 5.6 | 5.4 | 0.2 |
| 1 2 1 | 3.6978 | 24.05 | 8 | 111.8 | 3.2 | 5.6 | 0.3 |
| 1 1 2 | 3.6603 | 24.30 | 8 | 105.6 | 2.8 | 2.7 | 0.1 |
| 2 1 1 | 3.5796 | 24.85 | 8 | 78.6 | 1.5 | 3.6 | 0.1 |
| 0 2 2 | 3.2163 | 27.71 | 4 | 238.2 | 5.4 | 6.3 | 0.2 |
| 2 2 0 | 3.1434 | 28.37 | 4 | 197.8 | 3.5 | 23.1 | 2.1 |
| 2 0 2 | 3.1126 | 28.66 | 4 | 261.6 | 6.0 | 31.7 | 3.8 |
| 1 2 2 | 3.0133 | 29.62 | 8 | 689.1 | 78.1 | 60.9 | 26.4 |
| 2 2 1 | 2.9677 | 30.09 | 8 | 222.4 | 7.9 | 29.9 | 6.2 |
| 2 1 2 | 2.9482 | 30.29 | 8 | 214.6 | 7.2 | 11.1 | 0.8 |
| 1 3 0 | 2.8872 | 30.95 | 4 | 156.5 | 1.8 | 7.5 | 0.2 |
| 3 0 0 | 2.8721 | 31.11 | 2 | 755.0 | 21.1 | 52.9 | 4.6 |
| 1 3 1 | 2.7493 | 32.54 | 8 | 94.8 | 1.2 | 12.1 | 0.9 |
| 3 1 0 | 2.7415 | 32.64 | 4 | 232.5 | 3.6 | 30.4 | 2.8 |
| 3 1 1 | 2.6226 | 34.16 | 8 | 89.3 | 1.0 | 16.7 | 1.5 |
| 2 2 2 | 2.5773 | 34.78 | 8 | 770.8 | 69.1 | 101.7 | 54.6 |
| 0 2 3 | 2.5131 | 35.70 | 4 | 223.6 | 2.7 | 19.1 | 0.9 |
| 3 2 0 | 2.4357 | 36.87 | 4 | 587.4 | 17.7 | 81.3 | 15.7 |
| 1 3 2 | 2.4304 | 36.96 | 8 | 431.3 | 18.9 | 43.5 | 9.0 |
| 3 0 2 | 2.4214 | 37.10 | 4 | 501.4 | 12.7 | 70.0 | 11.5 |
| 1 2 3 | 2.4126 | 37.24 | 8 | 121.5 | 1.5 | 7.8 | 0.3 |
| 3 2 1 | 2.3512 | 38.25 | 8 | 267.3 | 6.7 | 35.6 | 5.6 |
| 0 4 0 | 2.2983 | 39.16 | 2 | 1263.5 | 35.8 | 173.4 | 32.0 |
| 0 0 4 | 2.2510 | 40.02 | 2 | 1663.3 | 59.1 | 227.8 | 53.1 |
| 0 4 1 | 2.2269 | 40.47 | 4 | 549.9 | 12.6 | 74.7 | 11.2 |
| 2 3 2 | 2.1837 | 41.31 | 8 | 127.3 | 1.3 | 32.5 | 4.1 |
| 1 0 4 | 2.1779 | 41.43 | 4 | 255.8 | 2.6 | 45.8 | 4.0 |
| 2 2 3 | 2.1708 | 41.57 | 8 | 221.9 | 3.9 | 31.7 | 3.8 |
| 1 4 1 | 2.1561 | 41.87 | 8 | 226.0 | 3.9 | 36.7 | 5.1 |
| 4 0 0 | 2.1541 | 41.91 | 2 | 393.0 | 3.0 | 38.3 | 1.4 |
| 3 2 2 | 2.1423 | 42.15 | 8 | 1146.5 | 100.0 | 163.7 | 100.0 |
| 4 1 0 | 2.0973 | 43.10 | 4 | 179.1 | 1.2 | 22.1 | 0.9 |
| 1 3 3 | 2.0808 | 43.46 | 8 | 203.5 | 2.9 | 25.9 | 2.4 |
| 0 4 2 | 2.0470 | 44.21 | 4 | 474.8 | 7.7 | 75.0 | 9.6 |
| 4 1 1 | 2.0426 | 44.31 | 8 | 93.3 | 0.6 | 19.3 | 1.3 |
| 0 2 4 | 2.0216 | 44.79 | 4 | 139.0 | 0.6 | 29.7 | 1.5 |
| 2 0 4 | 1.9951 | 45.42 | 4 | 277.6 | 2.5 | 16.8 | 0.5 |
| 4 2 0 | 1.9505 | 46.52 | 4 | 374.5 | 4.3 | 50.2 | 4.0 |
| 2 1 4 | 1.9497 | 46.54 | 8 | 163.3 | 1.6 | 4.8 | 0.1 |
| 4 0 2 | 1.9431 | 46.71 | 4 | 406.8 | 5.0 | 55.4 | 4.8 |
| 2 3 3 | 1.9196 | 47.32 | 8 | 181.5 | 1.9 | 25.2 | 1.9 |
| 4 2 1 | 1.9063 | 47.67 | 8 | 153.0 | 1.3 | 22.6 | 1.5 |
| 3 3 2 | 1.8999 | 47.84 | 8 | 131.6 | 1.0 | 24.1 | 1.7 |
| 3 2 3 | 1.8913 | 48.07 | 8 | 282.1 | 4.5 | 39.4 | 4.6 |
| 2 4 2 | 1.8489 | 49.24 | 8 | 286.5 | 4.4 | 33.1 | 3.1 |
| 2 2 4 | 1.8302 | 49.78 | 8 | 176.5 | 1.6 | 24.0 | 1.6 |
| 0 4 3 | 1.8248 | 49.94 | 4 | 436.4 | 4.9 | 64.7 | 5.8 |
| 1 5 0 | 1.7982 | 50.73 | 4 | 303.1 | 2.3 | 43.1 | 2.5 |
| 3 4 0 | 1.7945 | 50.84 | 4 | 337.4 | 2.8 | 18.2 | 0.4 |
| 4 2 2 | 1.7898 | 50.98 | 8 | 274.3 | 3.7 | 41.4 | 4.6 |
| 1 4 3 | 1.7852 | 51.13 | 8 | 175.6 | 1.5 | 32.0 | 2.7 |
| 3 0 4 | 1.7717 | 51.54 | 4 | 614.1 | 9.1 | 48.0 | 3.0 |
| 3 4 1 | 1.7599 | 51.91 | 8 | 362.8 | 6.2 | 37.9 | 3.8 |
| 3 1 4 | 1.7397 | 52.56 | 8 | 194.7 | 1.7 | 29.2 | 2.2 |
| 1 1 5 | 1.7312 | 52.84 | 8 | 155.5 | 1.1 | 17.3 | 0.8 |
| 5 0 0 | 1.7233 | 53.10 | 2 | 578.7 | 3.8 | 83.6 | 4.4 |
| 2 5 0 | 1.6911 | 54.20 | 4 | 501.9 | 5.4 | 45.7 | 2.5 |
| 3 4 2 | 1.6669 | 55.05 | 8 | 222.3 | 2.1 | 46.8 | 5.2 |
| 5 1 1 | 1.6646 | 55.13 | 8 | 190.0 | 1.5 | 33.8 | 2.7 |
| 3 2 4 | 1.6532 | 55.54 | 8 | 466.7 | 8.9 | 74.5 | 13.0 |
| 4 2 3 | 1.6355 | 56.20 | 8 | 155.3 | 1.0 | 23.8 | 1.3 |
| 2 1 5 | 1.6350 | 56.21 | 8 | 163.8 | 1.1 | 16.7 | 0.6 |
| 5 0 2 | 1.6094 | 57.19 | 4 | 222.3 | 0.9 | 30.9 | 1.1 |
| 0 4 4 | 1.6082 | 57.24 | 4 | 1049.0 | 20.9 | 163.4 | 29.8 |
| 2 2 5 | 1.5626 | 59.07 | 8 | 154.7 | 0.8 | 26.0 | 1.4 |
| 4 0 4 | 1.5563 | 59.33 | 4 | 331.3 | 1.9 | 35.4 | 1.3 |
| 3 5 0 | 1.5485 | 59.66 | 4 | 224.9 | 0.9 | 39.1 | 1.6 |
| 3 4 3 | 1.5402 | 60.02 | 8 | 276.1 | 2.6 | 28.9 | 1.7 |
| 5 2 2 | 1.5190 | 60.94 | 8 | 465.6 | 7.2 | 52.7 | 5.6 |
| 4 4 2 | 1.4839 | 62.55 | 8 | 421.1 | 5.5 | 58.4 | 6.7 |
| 4 2 4 | 1.4741 | 63.01 | 8 | 331.7 | 3.4 | 49.4 | 4.7 |
| 0 6 2 | 1.4505 | 64.15 | 4 | 176.9 | 0.5 | 44.4 | 1.9 |
| 3 2 5 | 1.4480 | 64.28 | 8 | 183.7 | 1.0 | 29.6 | 1.6 |
| 6 0 0 | 1.4361 | 64.88 | 2 | 1126.8 | 9.1 | 173.4 | 13.9 |
| 1 6 2 | 1.4304 | 65.17 | 8 | 344.2 | 3.4 | 44.9 | 3.7 |
| 2 6 1 | 1.4254 | 65.42 | 8 | 268.7 | 2.0 | 46.6 | 4.0 |
| 0 4 5 | 1.4175 | 65.83 | 4 | 496.2 | 3.4 | 78.2 | 5.5 |
| 1 2 6 | 1.4074 | 66.37 | 8 | 485.3 | 6.5 | 53.5 | 5.1 |
| 1 5 4 | 1.4049 | 66.50 | 8 | 249.7 | 1.7 | 39.4 | 2.8 |
| 3 4 4 | 1.4032 | 66.59 | 8 | 279.4 | 2.1 | 15.0 | 0.4 |
| 1 4 5 | 1.3987 | 66.83 | 8 | 206.3 | 1.1 | 38.0 | 2.6 |
| 4 5 0 | 1.3985 | 66.85 | 4 | 496.0 | 3.3 | 75.0 | 5.0 |
| 5 4 0 | 1.3788 | 67.93 | 4 | 337.5 | 1.5 | 54.0 | 2.5 |
| 2 6 2 | 1.3747 | 68.16 | 8 | 264.1 | 1.8 | 41.5 | 3.0 |
| 5 0 4 | 1.3683 | 68.52 | 4 | 490.9 | 3.1 | 78.3 | 5.3 |
| 4 1 5 | 1.3663 | 68.64 | 8 | 173.5 | 0.8 | 32.0 | 1.8 |
| 5 4 1 | 1.3629 | 68.83 | 8 | 179.2 | 0.8 | 28.9 | 1.4 |
| 2 2 6 | 1.3543 | 69.33 | 8 | 540.2 | 7.3 | 90.6 | 13.9 |
| 6 1 2 | 1.3532 | 69.39 | 8 | 246.6 | 1.5 | 35.6 | 2.1 |
| 2 5 4 | 1.3521 | 69.46 | 8 | 432.5 | 4.7 | 42.4 | 3.0 |
| 3 6 0 | 1.3519 | 69.47 | 4 | 741.3 | 6.8 | 126.7 | 13.5 |

### Limits

As a test, six supercells were drawn from the harmonic phonons' own distribution of displacements, with zero-point motion. This is the rms force that the harmonic constants miss in them, as a share of the whole, at the first of 100, 300 and 600 K where it passes 40%. The test's supercell is smaller than the phonons', and has harmonic constants of its own. A large share need not shift an element's mean frequency much.

| T (K) | All atoms of S528 | Zn | Ba | Au |
| --- | --- | --- | --- | --- |
| 600 | 45% | 45% | 28% | 47% |

Texture, absorption, anomalous scattering and diffuse scattering are left out. In S528 45% of the rms force at 600 K isn't harmonic, so its values at that temperature and above are rough.

## Local structure and the atoms' vibrations of polymorph S528

The phonons here are calculated in the learned interatomic potential that was used for the structure search.

Total scattering and X-ray absorption fine structure see distances between atoms, blurred by vibration. Neighbours tend to move together, so the blur is less than their separate motions would give. For two atoms joined by the unit vector d, the mean square relative displacement is σ² = d·U₁·d + d·U₂·d − 2⟨(d·u₁)(d·u₂)⟩, where U is an atom's own mean square displacement and the last term is summed over all the phonons with their phases.

### Polymorph S528

The phonons are the learned potential's, from a supercell of 2088 atoms and a mesh of 8×8×8 wave vectors. Distances are those of its static structure, with no thermal expansion.

#### Near contacts

Each row is a set of contacts that symmetry makes equal, in the first shell of its two elements. Two elements are listed if their shortest distance is within 1.25 times the larger of their nearest-neighbour distances. A shell ends at the widest gap in their distances that begins within 1.35 times the shortest. σ² is in Å². The last column is the share of the two atoms' separate motion at 300 K that their moving together removes.

| Pair | Length (Å) | In the primitive cell | σ² at 20 K | σ² at 100 K | σ² at 200 K | σ² at 300 K | σ² at 450 K | σ² at 600 K | Correlation |
| --- | --- | --- | --- | --- | --- | --- | --- | --- | --- |
| Zn–Zn | 2.916 | 8 | 0.0042 | 0.0074 | 0.0131 | 0.0191 | 0.0284 | 0.0377 | 21% |
| Zn–Zn | 3.195 | 4 | 0.0041 | 0.0074 | 0.0132 | 0.0193 | 0.0287 | 0.0381 | 10% |
| Zn–Zn | 3.531 | 8 | 0.0041 | 0.0071 | 0.0125 | 0.0182 | 0.0269 | 0.0358 | 20% |
| Ba–Zn | 3.415 | 8 | 0.0031 | 0.0048 | 0.0084 | 0.0122 | 0.0181 | 0.0240 | 40% |
| Ba–Zn | 3.470 | 8 | 0.0032 | 0.0053 | 0.0092 | 0.0135 | 0.0200 | 0.0265 | 35% |
| Ba–Zn | 3.796 | 4 | 0.0042 | 0.0083 | 0.0153 | 0.0226 | 0.0337 | 0.0448 | 20% |
| Zn–Au | 2.529 | 4 | 0.0019 | 0.0024 | 0.0036 | 0.0051 | 0.0075 | 0.0099 | 71% |
| Zn–Au | 2.577 | 8 | 0.0021 | 0.0027 | 0.0044 | 0.0062 | 0.0091 | 0.0121 | 67% |
| Zn–Au | 2.619 | 8 | 0.0022 | 0.0031 | 0.0051 | 0.0073 | 0.0107 | 0.0142 | 63% |
| Zn–Au | 2.667 | 8 | 0.0026 | 0.0039 | 0.0067 | 0.0097 | 0.0144 | 0.0191 | 65% |
| Zn–Au | 2.681 | 8 | 0.0026 | 0.0038 | 0.0064 | 0.0093 | 0.0138 | 0.0182 | 60% |
| Zn–Au | 2.688 | 8 | 0.0027 | 0.0041 | 0.0070 | 0.0102 | 0.0151 | 0.0200 | 53% |
| Zn–Au | 2.696 | 4 | 0.0028 | 0.0046 | 0.0080 | 0.0117 | 0.0173 | 0.0230 | 58% |
| Zn–Au | 2.728 | 4 | 0.0029 | 0.0048 | 0.0085 | 0.0125 | 0.0185 | 0.0245 | 54% |
| Zn–Au | 2.764 | 4 | 0.0032 | 0.0058 | 0.0105 | 0.0154 | 0.0228 | 0.0303 | 47% |
| Zn–Au | 2.767 | 8 | 0.0028 | 0.0047 | 0.0082 | 0.0120 | 0.0178 | 0.0236 | 43% |
| Zn–Au | 2.777 | 4 | 0.0031 | 0.0054 | 0.0096 | 0.0140 | 0.0208 | 0.0276 | 48% |
| Zn–Au | 2.802 | 8 | 0.0034 | 0.0064 | 0.0117 | 0.0171 | 0.0255 | 0.0339 | 42% |
| Zn–Au | 2.814 | 8 | 0.0030 | 0.0052 | 0.0092 | 0.0134 | 0.0199 | 0.0264 | 36% |
| Zn–Au | 2.833 | 4 | 0.0031 | 0.0058 | 0.0104 | 0.0152 | 0.0226 | 0.0300 | 28% |
| Ba–Au | 3.300 | 8 | 0.0023 | 0.0043 | 0.0078 | 0.0115 | 0.0171 | 0.0228 | 46% |
| Ba–Au | 3.445 | 4 | 0.0025 | 0.0051 | 0.0095 | 0.0140 | 0.0208 | 0.0277 | 39% |
| Ba–Au | 3.457 | 4 | 0.0025 | 0.0050 | 0.0093 | 0.0137 | 0.0204 | 0.0272 | 35% |
| Ba–Au | 3.532 | 8 | 0.0027 | 0.0057 | 0.0107 | 0.0158 | 0.0235 | 0.0313 | 26% |
| Ba–Au | 3.592 | 8 | 0.0029 | 0.0065 | 0.0122 | 0.0181 | 0.0271 | 0.0360 | 23% |
| Ba–Au | 3.607 | 8 | 0.0028 | 0.0060 | 0.0112 | 0.0166 | 0.0248 | 0.0330 | 23% |
| Ba–Au | 3.737 | 4 | 0.0029 | 0.0066 | 0.0124 | 0.0184 | 0.0275 | 0.0365 | 15% |
| Ba–Au | 3.868 | 4 | 0.0032 | 0.0079 | 0.0150 | 0.0223 | 0.0333 | 0.0443 | 10% |
| Au–Au | 2.807 | 8 | 0.0017 | 0.0029 | 0.0053 | 0.0078 | 0.0116 | 0.0154 | 61% |
| Au–Au | 2.809 | 8 | 0.0017 | 0.0031 | 0.0056 | 0.0082 | 0.0122 | 0.0162 | 63% |
| Au–Au | 2.930 | 8 | 0.0022 | 0.0048 | 0.0090 | 0.0133 | 0.0198 | 0.0263 | 43% |
| Au–Au | 2.972 | 4 | 0.0022 | 0.0046 | 0.0086 | 0.0128 | 0.0191 | 0.0254 | 42% |
| Au–Au | 2.972 | 4 | 0.0022 | 0.0045 | 0.0084 | 0.0125 | 0.0186 | 0.0247 | 41% |
| Au–Au | 3.028 | 8 | 0.0026 | 0.0064 | 0.0122 | 0.0181 | 0.0271 | 0.0360 | 20% |
| Au–Au | 3.091 | 8 | 0.0030 | 0.0080 | 0.0154 | 0.0230 | 0.0344 | 0.0458 | 16% |

Where a shell is narrow, a measurement sees its thermal σ² and the static variance of its lengths added together. By kind, and split at any gap of over 0.2 Å, these are:

| Pair | Contacts in the primitive cell | Mean length (Å) | Static variance (Å²) | Thermal σ² at 20 K (Å²) | At 300 K | Range of lengths (Å) | Range of σ² at 300 K |
| --- | --- | --- | --- | --- | --- | --- | --- |
| Zn–Zn from 2.92 Å | 8 | 2.916 | 0.0000 | 0.0042 | 0.0191 | 2.916 to 2.916 | 0.0191 to 0.0191 |
| Zn–Zn from 3.19 Å | 4 | 3.195 | 0.0000 | 0.0041 | 0.0193 | 3.195 to 3.195 | 0.0193 to 0.0193 |
| Zn–Zn from 3.53 Å | 8 | 3.531 | 0.0000 | 0.0041 | 0.0182 | 3.531 to 3.531 | 0.0182 to 0.0182 |
| Ba–Zn from 3.42 Å | 16 | 3.442 | 0.0008 | 0.0031 | 0.0129 | 3.415 to 3.470 | 0.0122 to 0.0135 |
| Ba–Zn from 3.80 Å | 4 | 3.796 | 0.0000 | 0.0042 | 0.0226 | 3.796 to 3.796 | 0.0226 to 0.0226 |
| Zn–Au | 88 | 2.707 | 0.0072 | 0.0027 | 0.0111 | 2.529 to 2.833 | 0.0051 to 0.0171 |
| Ba–Au | 48 | 3.547 | 0.0243 | 0.0027 | 0.0160 | 3.300 to 3.868 | 0.0115 to 0.0223 |
| Au–Au | 48 | 2.940 | 0.0111 | 0.0022 | 0.0138 | 2.807 to 3.091 | 0.0078 to 0.0230 |

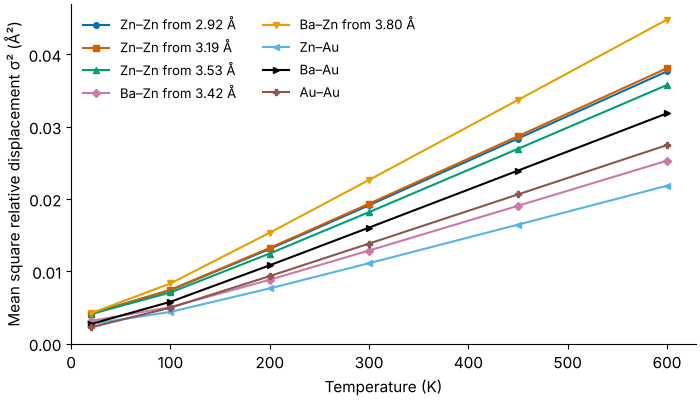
The mean σ² of each kind of near contact in S528. A stiff bond has a small value that rises slowly.

#### Pair distribution

Every pair within 13.5 Å adds a Gaussian of variance σ² at its distance. With ρᵢⱼ(r) the pairs of two elements per Å and per atom, each counted from both of its atoms, ρ the atoms per Å³ and w an element's weight, G(r) = Σ wᵢ·wⱼ·ρᵢⱼ(r)/(⟨w⟩²·r) − 4πr·ρ. Here ρ = 1/19.281. For X-rays w is taken as the atomic number, and for neutrons it is the natural element's scattering length in pymatgen's table. At 300 K, in 1/Å²:

| r (Å) | X-rays | neutrons |
| --- | --- | --- |
| 1.20 | −0.78 | −0.78 |
| 1.30 | −0.85 | −0.85 |
| 1.40 | −0.91 | −0.91 |
| 1.50 | −0.98 | −0.98 |
| 1.60 | −1.04 | −1.04 |
| 1.70 | −1.11 | −1.11 |
| 1.80 | −1.17 | −1.17 |
| 1.90 | −1.24 | −1.24 |
| 2.00 | −1.30 | −1.30 |
| 2.10 | −1.37 | −1.37 |
| 2.20 | −1.43 | −1.43 |
| 2.30 | −1.49 | −1.49 |
| 2.40 | −1.38 | −1.29 |
| 2.50 | −0.31 | 0.31 |
| 2.60 | 1.47 | 2.83 |
| 2.70 | 3.11 | 4.40 |
| 2.80 | 4.26 | 4.70 |
| 2.90 | 3.27 | 3.09 |
| 3.00 | 1.68 | 1.27 |
| 3.10 | 0.30 | −0.05 |
| 3.20 | −0.50 | −0.74 |
| 3.30 | −0.51 | −0.70 |
| 3.40 | −0.16 | −0.33 |
| 3.50 | 0.06 | −0.17 |
| 3.60 | −0.19 | −0.51 |
| 3.70 | −0.67 | −0.98 |
| 3.80 | −0.94 | −1.19 |
| 3.90 | −0.94 | −1.18 |
| 4.00 | −0.88 | −1.15 |
| 4.10 | −0.89 | −1.20 |
| 4.20 | −0.95 | −1.19 |
| 4.30 | −0.85 | −0.96 |
| 4.40 | −0.26 | −0.31 |
| 4.50 | 0.64 | 0.50 |
| 4.60 | 0.83 | 0.74 |
| 4.70 | 0.14 | 0.37 |
| 4.80 | −0.28 | 0.21 |
| 4.90 | 0.04 | 0.56 |
| 5.00 | 0.58 | 1.06 |
| 5.10 | 0.81 | 1.29 |
| 5.20 | 0.90 | 1.36 |
| 5.30 | 1.17 | 1.50 |
| 5.40 | 1.19 | 1.25 |
| 5.50 | 0.55 | 0.39 |
| 5.60 | −0.16 | −0.44 |
| 5.70 | −0.59 | −0.86 |
| 5.80 | −1.01 | −1.13 |
| 5.90 | −1.35 | −1.37 |
| 6.00 | −1.35 | −1.47 |
| 6.10 | −1.07 | −1.38 |
| 6.20 | −0.67 | −1.07 |
| 6.30 | −0.28 | −0.63 |
| 6.40 | −0.12 | −0.38 |
| 6.50 | −0.20 | −0.38 |
| 6.60 | −0.21 | −0.27 |
| 6.70 | 0.05 | 0.15 |
| 6.80 | 0.40 | 0.69 |
| 6.90 | 0.48 | 0.89 |
| 7.00 | 0.65 | 0.95 |
| 7.10 | 1.45 | 1.45 |
| 7.20 | 2.20 | 1.92 |
| 7.30 | 1.90 | 1.49 |
| 7.40 | 0.81 | 0.45 |
| 7.50 | −0.27 | −0.49 |
| 7.60 | −0.79 | −0.89 |
| 7.70 | −0.71 | −0.79 |
| 7.80 | −0.62 | −0.67 |
| 7.90 | −0.86 | −0.82 |
| 8.00 | −1.11 | −0.96 |

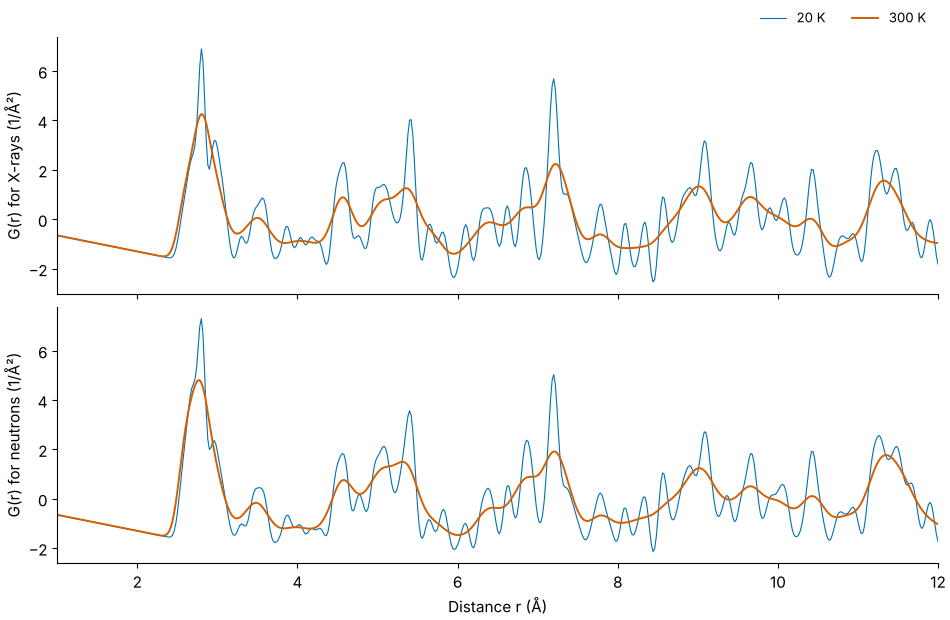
The reduced pair distribution function of S528 at 20 and 300 K, weighted for X-rays and for neutrons. The peaks' widths come from harmonic vibration alone, with no instrument's blur.

#### Kinetic energies and isotopes

An atom's kinetic energy K is half of its share of every mode's energy, and its mean force constant is its mass times its mean square angular frequency. K exceeds the classical 3kT/2 by an amount that, when hot, goes as the force constant over the mass, so among one element's sites the stiffest draws the heavy isotopes most. Modes too soft to count elsewhere are given their classical energy here. For a nominal isotope one unit heavier than the element's mean mass m, whether or not it has one, ln β = (K/kT − 3/2)/(m + 1), to first order in the mass. For the first site below at 300 K that is (40.153/25.852 − 1.5)/(65.38 + 1) = 0.80×10⁻³. Between two phases at equilibrium the difference of their 1000 ln β is the vibrational part of the fractionation, per thousand. In the heaviest elements the nucleus's size matters more.

| Element | Atoms | Nearest neighbour (Å) | K at 20 K (meV) | K at 300 K | K at 600 K | Force constant (N/m) | 1000 ln β at 300 K | At 600 K |
| --- | --- | --- | --- | --- | --- | --- | --- | --- |
| Zn | 4 | 2.667 | 12.214 | 40.153 | 78.248 | 72 | 0.80 | 0.20 |
| Zn | 4 | 2.529 | 14.201 | 40.665 | 78.508 | 99 | 1.10 | 0.28 |
| Zn | 4 | 2.619 | 13.331 | 40.409 | 78.378 | 85 | 0.95 | 0.24 |
| Ba | 4 | 3.300 | 8.413 | 39.412 | 77.874 | 69 | 0.18 | 0.04 |
| Au | 4 | 2.688 | 6.765 | 39.216 | 77.776 | 69 | 0.09 | 0.02 |
| Au | 8 | 2.577 | 7.472 | 39.347 | 77.842 | 89 | 0.11 | 0.03 |
| Au | 4 | 2.619 | 8.153 | 39.466 | 77.902 | 108 | 0.13 | 0.03 |
| Au | 4 | 2.529 | 7.659 | 39.354 | 77.845 | 90 | 0.11 | 0.03 |

### Limits

As a test, six supercells were drawn from the harmonic phonons' own distribution of displacements, with zero-point motion. This is the rms force that the harmonic constants miss in them, as a share of the whole, at the first of 100, 300 and 600 K where it passes 40%. The test's supercell is smaller than the phonons', and has harmonic constants of its own. A large share need not shift an element's mean frequency much.

| T (K) | All atoms of S528 | Zn | Ba | Au |
| --- | --- | --- | --- | --- |
| 600 | 45% | 45% | 28% | 47% |

The motion is harmonic, so the peaks are symmetric. These values have no error bar of their own. In S528 45% of the rms force at 600 K isn't harmonic, so its values at that temperature and above are rough.
